# Simulated properties of Mg5Sn4O2F14, polymorph S58

The nominal charges in Mg5Sn4O2F14 are Mg +2, Sn +2, O -2 and F -1. A structure search gave the polymorphs and their orderings their names. “The learned potential” is the interatomic potential of that search. Our DFT code, like VASP, is a plane-wave DFT code. These logs supplement a report on the compound, whose other calculations supply the inputs that aren't derived here.

S58, an ordered state, as relaxed in r²SCAN+rVV10 with no U, in fractional coordinates:
P1; a 4.996, b 5.424, c 12.574, α 88.8, β 89.2, γ 89.1
Mg 0.249 0.760 0.655
Mg 0.808 0.758 0.488
Mg 0.710 0.802 0.040
Mg 0.216 0.704 0.916
Mg 0.219 0.273 0.041
Sn 0.714 0.279 0.283
Sn 0.182 0.772 0.280
Sn 0.695 0.237 0.789
Sn 0.204 0.256 0.474
O 0.956 0.513 0.379
O 0.941 0.015 0.377
F 0.977 0.995 0.583
F 0.927 0.512 0.990
F 0.444 0.052 0.687
F 0.051 0.750 0.784
F 0.430 0.761 0.503
F 0.356 0.355 0.891
F 0.533 0.097 0.091
F 0.844 0.739 0.186
F 0.551 0.869 0.899
F 0.040 0.978 0.994
F 0.520 0.528 0.695
F 0.003 0.518 0.584
F 0.057 0.247 0.185
F 0.388 0.601 0.063
Mg has 5 or 6 O/F at 1.87–2.11 Å; Sn has 3 or 4 O/F at 2.09–2.26 Å.
By those neighbours, the Mg polyhedra share corners, edges and faces with one another and form sheets; the Sn polyhedra share corners and edges with one another and form isolated groups and chains. All the bonds between cations and anions together form a three-dimensional network.

A calculation below may use another cell or other axes, or relax the structure again.

## Charges and bonding of Mg5Sn4O2F14 in polymorph S58

Values are for ordering S58 (P1) alone. It stands for 100% of this polymorph's weight at 300 K, which includes any orderings that have no DFT of their own.

Bader's analysis divides space at the surfaces across which the electron density has no gradient, so that each nucleus has a basin. The basins were found in the density of all electrons, rebuilt from the projector-augmented waves, with the weights of Yu and Trinkle in critic2. The smooth valence density was then added up in them, since a grid can't resolve the cusps at the nuclei.

The cell has 25 atoms, and these vectors in Å, which fix the axes x, y and z and all fractional coordinates: a₁ = (4.9957, -0.0045, -0.0028); a₂ = (0.0920, 5.4234, 0.0059); a₃ = (0.1761, 0.2521, 12.5699). The density is that of r²SCAN+rVV10 in VASP at 600 eV, on a 5×4×2 mesh of k-points, and is tabulated on a grid of 90×96×216 points.

```
       N       E                     dE             d eps       ncg     rms          rms(c)
DAV:   1    -0.245109539688E+03   -0.24511E+03   -0.42258E+00  9072   0.283E+01    0.149E+00
DAV:   2    -0.245141691667E+03   -0.32152E-01   -0.45851E-01  9744   0.749E+00    0.107E+00
DAV:   3    -0.245156116659E+03   -0.14425E-01   -0.12512E-01  9768   0.394E+00    0.580E-01
DAV:   4    -0.245156343147E+03   -0.22649E-03   -0.15410E-02  9736   0.166E+00    0.392E-01
DAV:   5    -0.245156168156E+03    0.17499E-03   -0.11466E-02  9440   0.896E-01    0.125E-01
DAV:   6    -0.245156483725E+03   -0.31557E-03   -0.18128E-03  9408   0.382E-01    0.475E-02
DAV:   7    -0.245156328210E+03    0.15551E-03   -0.40385E-04  8576   0.262E-01    0.227E-02
DAV:   8    -0.245156160181E+03    0.16803E-03   -0.13155E-04  5784   0.163E-01    0.160E-02
DAV:   9    -0.245156098172E+03    0.62009E-04   -0.16063E-04  7264   0.125E-01    0.117E-02
DAV:  10    -0.245156114523E+03   -0.16352E-04   -0.11098E-05  4152   0.590E-02    0.638E-03
DAV:  11    -0.245156136831E+03   -0.22308E-04   -0.59001E-06  3480   0.560E-02    0.130E-03
DAV:  12    -0.245156138482E+03   -0.16508E-05   -0.49194E-06  3432   0.499E-02
   1 F= -.24515614E+03 E0= -.24515614E+03  d E =-.141153E-30
```

This is critic2's table, with the atoms in order of atomic number. Volumes are in bohr³, each of 0.14818 Å³. The last column has the valence electrons in each basin, and the columns cp, ncp and mult, which label the sites, aren't used. Nor are Pop and Lap, the sums of the whole density and its Laplacian, which the cusps spoil.

```
* Integrated atomic properties
# Integrable properties 1 to 4
# Id   cp   ncp   Name  Z   mult     Volume            Pop             Lap          electrons
  1    1    1      O    8   --   9.40058557E+01  9.41450058E+00 -3.88689767E-02  7.38383262E+00
  2    2    2      O    8   --   9.45062212E+01  9.36306717E+00  2.57137161E-03  7.37876141E+00
  3    3    3      F    9   --   9.54261404E+01  9.85479024E+00  1.87964807E-02  7.83709035E+00
  4    4    4      F    9   --   9.52277154E+01  9.89402580E+00 -2.09240112E-02  7.86771138E+00
  5    5    5      F    9   --   1.01921534E+02  9.84986154E+00  2.06570567E-02  7.81690422E+00
  6    6    6      F    9   --   1.06400413E+02  9.88139456E+00 -2.49719978E-02  7.86017214E+00
  7    7    7      F    9   --   1.02056374E+02  9.92364142E+00 -1.28117034E-01  7.88559023E+00
  8    8    8      F    9   --   9.52431719E+01  9.85671645E+00  1.00655048E-01  7.83875408E+00
  9    9    9      F    9   --   9.83465829E+01  9.87255216E+00 -6.35539410E-02  7.86206937E+00
  10   10   10     F    9   --   9.15021269E+01  9.89893843E+00 -4.79993048E-02  7.81685473E+00
  11   11   11     F    9   --   9.52730997E+01  9.85363477E+00  5.66054704E-02  7.85415236E+00
  12   12   12     F    9   --   9.45043893E+01  9.87431836E+00  2.30987606E-02  7.86586642E+00
  13   13   13     F    9   --   1.01922160E+02  9.85378865E+00 -3.70894672E-02  7.82360410E+00
  14   14   14     F    9   --   9.57043682E+01  9.88622738E+00  2.59180439E-02  7.83526594E+00
  15   15   15     F    9   --   9.18623624E+01  9.89194575E+00 -2.32759792E-02  7.81868148E+00
  16   16   16     F    9   --   9.23269007E+01  9.87759900E+00 -6.02102245E-02  7.87191380E+00
  17   17   17     Mg   12  --   3.05154594E+01  1.01321625E+01 -8.51098711E-03  2.86856364E-01
  18   18   18     Mg   12  --   3.47682849E+01  1.01552173E+01  1.55929775E-01  2.95710109E-01
  19   19   19     Mg   12  --   3.04176485E+01  1.03221025E+01  2.56171499E-02  2.83827992E-01
  20   20   20     Mg   12  --   3.06896114E+01  1.01236790E+01  6.36240525E-02  2.91770118E-01
  21   21   21     Mg   12  --   3.09797606E+01  1.03213392E+01 -5.77505036E-02  2.79093882E-01
  22   22   22     Sn   50  --   1.46590429E+02  4.90209421E+01 -5.95787525E-02  1.25449533E+01
  23   23   23     Sn   50  --   1.48810068E+02  4.69023016E+01  4.89288451E-02  1.25331229E+01
  24   24   24     Sn   50  --   1.51977510E+02  4.66833957E+01  1.44612197E-02  1.23517006E+01
  25   25   25     Sn   50  --   1.47263885E+02  4.67852541E+01  1.39879049E-02  1.25157417E+01
------------------------------------------------------------------------------------------------
  Sum                            2.29824207E+03  3.97493396E+02 -2.11827673E-11  1.76000002E+02
```

critic2 took 6.3 s, reading the grids included, with 16 threads (Intel(R) Xeon(R) Processor @ 2.80GHz).

The basins hold 176.000 of the cell's 176 valence electrons, and fill 340.56 of its 340.56 Å³. An atom's charge is the valence count that the calculation gives it, less the electrons N in its basin. Its radius is that of a sphere of the basin's volume.

| Site | Atoms | Fractional position | Valence | N | Charge (e) | Volume (Å³) | Radius (Å) |
| --- | --- | --- | --- | --- | --- | --- | --- |
| Mg1 | 1 | 0.249 0.760 0.655 | 2 | 0.287 | +1.713 | 4.52 | 1.03 |
| Mg2 | 1 | 0.808 0.758 0.488 | 2 | 0.296 | +1.704 | 5.15 | 1.07 |
| Mg3 | 1 | 0.710 0.802 0.040 | 2 | 0.284 | +1.716 | 4.51 | 1.02 |
| Mg4 | 1 | 0.216 0.704 0.916 | 2 | 0.292 | +1.708 | 4.55 | 1.03 |
| Mg5 | 1 | 0.219 0.273 0.041 | 2 | 0.279 | +1.721 | 4.59 | 1.03 |
| Sn1 | 1 | 0.714 0.279 0.283 | 14 | 12.545 | +1.455 | 21.72 | 1.73 |
| Sn2 | 1 | 0.182 0.772 0.280 | 14 | 12.533 | +1.467 | 22.05 | 1.74 |
| Sn3 | 1 | 0.695 0.237 0.789 | 14 | 12.352 | +1.648 | 22.52 | 1.75 |
| Sn4 | 1 | 0.204 0.256 0.474 | 14 | 12.516 | +1.484 | 21.82 | 1.73 |
| O1 | 1 | 0.956 0.513 0.379 | 6 | 7.384 | -1.384 | 13.93 | 1.49 |
| O2 | 1 | 0.941 0.015 0.377 | 6 | 7.379 | -1.379 | 14.00 | 1.50 |
| F1 | 1 | 0.977 0.995 0.583 | 7 | 7.837 | -0.837 | 14.14 | 1.50 |
| F2 | 1 | 0.927 0.512 0.990 | 7 | 7.868 | -0.868 | 14.11 | 1.50 |
| F3 | 1 | 0.444 0.052 0.687 | 7 | 7.817 | -0.817 | 15.10 | 1.53 |
| F4 | 1 | 0.051 0.750 0.784 | 7 | 7.860 | -0.860 | 15.77 | 1.56 |
| F5 | 1 | 0.430 0.761 0.503 | 7 | 7.886 | -0.886 | 15.12 | 1.53 |
| F6 | 1 | 0.356 0.355 0.891 | 7 | 7.839 | -0.839 | 14.11 | 1.50 |
| F7 | 1 | 0.533 0.097 0.091 | 7 | 7.862 | -0.862 | 14.57 | 1.52 |
| F8 | 1 | 0.844 0.739 0.186 | 7 | 7.817 | -0.817 | 13.56 | 1.48 |
| F9 | 1 | 0.551 0.869 0.899 | 7 | 7.854 | -0.854 | 14.12 | 1.50 |
| F10 | 1 | 0.040 0.978 0.994 | 7 | 7.866 | -0.866 | 14.00 | 1.50 |
| F11 | 1 | 0.520 0.528 0.695 | 7 | 7.824 | -0.824 | 15.10 | 1.53 |
| F12 | 1 | 0.003 0.518 0.584 | 7 | 7.835 | -0.835 | 14.18 | 1.50 |
| F13 | 1 | 0.057 0.247 0.185 | 7 | 7.819 | -0.819 | 13.61 | 1.48 |
| F14 | 1 | 0.388 0.601 0.063 | 7 | 7.872 | -0.872 | 13.68 | 1.48 |

For an error bar the charges were found again in r²SCAN with lighter settings: 500 eV, a 2×2×1 mesh, a grid of 72×80×180 points and no rVV10.

```
* Integrated atomic properties
# Integrable properties 1 to 4
# Id   cp   ncp   Name  Z   mult     Volume            Pop             Lap          electrons
  1    1    1      O    8   --   9.40298561E+01  9.48538220E+00  2.73817605E-02  7.38619847E+00
  2    2    2      O    8   --   9.45033401E+01  9.43604682E+00  5.49105169E-02  7.38121123E+00
  3    3    3      F    9   --   9.52908987E+01  9.81086592E+00 -7.56368963E-02  7.83661755E+00
  4    4    4      F    9   --   9.52178842E+01  9.98693129E+00 -1.32111252E+00  7.86723750E+00
  5    5    5      F    9   --   1.01835155E+02  9.85863705E+00  1.83597788E-01  7.81691491E+00
  6    6    6      F    9   --   1.06227787E+02  9.94739597E+00 -1.01712143E-01  7.85950679E+00
  7    7    7      F    9   --   1.02052379E+02  9.91885705E+00  9.77665072E-02  7.88412560E+00
  8    8    8      F    9   --   9.51917032E+01  9.76862060E+00 -2.94667546E+00  7.83848108E+00
  9    9    9      F    9   --   9.83264918E+01  9.83081823E+00  6.47661139E+00  7.86206371E+00
  10   10   10     F    9   --   9.15607164E+01  9.79808736E+00 -1.20082736E-01  7.81758029E+00
  11   11   11     F    9   --   9.52746254E+01  9.81803325E+00 -8.13477626E+00  7.85414179E+00
  12   12   12     F    9   --   9.43140169E+01  9.95940631E+00  2.62449952E-02  7.86474390E+00
  13   13   13     F    9   --   1.02158512E+02  9.81996497E+00  7.78676925E+00  7.82548072E+00
  14   14   14     F    9   --   9.55564081E+01  9.84769269E+00 -2.82396335E-02  7.83515733E+00
  15   15   15     F    9   --   9.19293762E+01  9.86091952E+00 -2.23644571E-01  7.81869226E+00
  16   16   16     F    9   --   9.22352400E+01  9.99891714E+00  1.23772039E-01  7.87109212E+00
  17   17   17     Mg   12  --   3.07239541E+01  1.06011092E+01 -2.80464242E-02  2.88211904E-01
  18   18   18     Mg   12  --   3.48471081E+01  1.02224771E+01  3.50258730E-02  2.96011243E-01
  19   19   19     Mg   12  --   3.06102901E+01  1.03721815E+01  1.55462550E-01  2.84968489E-01
  20   20   20     Mg   12  --   3.09106778E+01  1.01002157E+01  8.97030551E-02  2.93138824E-01
  21   21   21     Mg   12  --   3.12413620E+01  1.01204207E+01  4.97988932E-02  2.80653645E-01
  22   22   22     Sn   50  --   1.46316980E+02  4.68117472E+01  1.81249038E-01  1.25428755E+01
  23   23   23     Sn   50  --   1.48524098E+02  4.68935014E+01  3.65016382E-03  1.25301603E+01
  24   24   24     Sn   50  --   1.51849019E+02  1.54109190E+02 -2.25895139E+00  1.23498183E+01
  25   25   25     Sn   50  --   1.47514196E+02  4.64340963E+01 -5.30658029E-02  1.25149135E+01
------------------------------------------------------------------------------------------------
  Sum                            2.29824207E+03  5.02811515E+02 -5.49562201E-11  1.75999997E+02
```

critic2 took 3.4 s, reading the grids included, with 16 threads (AMD EPYC).

Then they were found with those settings in the hybrid HSE06.

```
       N       E                     dE             d eps       ncg     rms          rms(c)
DAV:   1    -0.158177971863E+03   -0.15818E+03   -0.42154E+00  1256   0.115E+01    0.820E-01
DAV:   2    -0.158231595036E+03   -0.53623E-01   -0.31023E-01  1460   0.651E+00    0.751E-01
DAV:   3    -0.158237438552E+03   -0.58435E-02   -0.16212E-02  1188   0.104E+00    0.587E-01
DAV:   4    -0.158239715339E+03   -0.22768E-02   -0.27115E-03   744   0.572E-01    0.448E-01
DAV:   5    -0.158240932777E+03   -0.12174E-02   -0.78693E-04   544   0.522E-01    0.341E-01
DAV:   6    -0.158241612030E+03   -0.67925E-03   -0.73020E-04   524   0.429E-01    0.255E-01
DAV:   7    -0.158242003548E+03   -0.39152E-03   -0.75163E-04   500   0.521E-01    0.194E-01
DAV:   8    -0.158242281110E+03   -0.27756E-03   -0.92400E-04   492   0.427E-01    0.147E-01
DAV:   9    -0.158242458312E+03   -0.17720E-03   -0.41021E-04   444   0.517E-01    0.112E-01
DAV:  10    -0.158242576073E+03   -0.11776E-03   -0.41841E-04   408   0.393E-01    0.822E-02
DAV:  11    -0.158242660574E+03   -0.84501E-04   -0.37473E-04   408   0.496E-01    0.630E-02
DAV:  12    -0.158242725873E+03   -0.65299E-04   -0.34357E-04   396   0.377E-01    0.463E-02
DAV:  13    -0.158242777447E+03   -0.51574E-04   -0.30621E-04   396   0.422E-01    0.363E-02
DAV:  14    -0.158242818188E+03   -0.40742E-04   -0.25976E-04   396   0.354E-01
   1 F= -.15824282E+03 E0= -.15824282E+03  d E =-.161486E-17
```

```
* Integrated atomic properties
# Integrable properties 1 to 4
# Id   cp   ncp   Name  Z   mult     Volume            Pop             Lap          electrons
  1    1    1      O    8   --   9.42829998E+01  9.49607216E+00  3.38911969E-02  7.39688848E+00
  2    2    2      O    8   --   9.48005854E+01  9.44770793E+00  3.12516686E-02  7.39286870E+00
  3    3    3      F    9   --   9.54579446E+01  9.81591193E+00 -3.48819167E-02  7.84168149E+00
  4    4    4      F    9   --   9.52656642E+01  9.98717163E+00 -1.47548657E+00  7.86744321E+00
  5    5    5      F    9   --   1.02018711E+02  9.86482829E+00  1.88522417E-01  7.82295210E+00
  6    6    6      F    9   --   1.06285456E+02  9.94870088E+00 -2.23114992E-02  7.86062874E+00
  7    7    7      F    9   --   1.02116236E+02  9.92349224E+00  8.70442287E-02  7.88883241E+00
  8    8    8      F    9   --   9.53182041E+01  9.77305394E+00 -2.79516309E+00  7.84268900E+00
  9    9    9      F    9   --   9.84414755E+01  9.83498464E+00  6.74807164E+00  7.86628300E+00
  10   10   10     F    9   --   9.17477957E+01  9.80575276E+00 -1.00523437E-01  7.82539388E+00
  11   11   11     F    9   --   9.53388751E+01  9.82113518E+00 -8.28769371E+00  7.85697418E+00
  12   12   12     F    9   --   9.42559642E+01  9.95815927E+00  2.50835651E-02  7.86349650E+00
  13   13   13     F    9   --   1.02284080E+02  9.82530171E+00  7.96247466E+00  7.83056894E+00
  14   14   14     F    9   --   9.57063591E+01  9.85231964E+00 -1.00611909E-02  7.83982450E+00
  15   15   15     F    9   --   9.20958117E+01  9.86821480E+00 -2.16615611E-01  7.82615400E+00
  16   16   16     F    9   --   9.22426229E+01  1.00002522E+01  1.24021072E-01  7.87249534E+00
  17   17   17     Mg   12  --   3.07890368E+01  1.06049727E+01 -3.27325662E-02  2.91584539E-01
  18   18   18     Mg   12  --   3.48935694E+01  1.02264586E+01  2.78178013E-02  2.99648882E-01
  19   19   19     Mg   12  --   3.06814307E+01  1.03758137E+01  1.56279272E-01  2.88128478E-01
  20   20   20     Mg   12  --   3.09787586E+01  1.01037744E+01  8.79065602E-02  2.96186296E-01
  21   21   21     Mg   12  --   3.13103830E+01  1.01238563E+01  4.59052895E-02  2.83636647E-01
  22   22   22     Sn   50  --   1.45909309E+02  4.67909770E+01  2.18913907E-01  1.25230002E+01
  23   23   23     Sn   50  --   1.48059740E+02  4.68712520E+01  4.06480576E-03  1.25088464E+01
  24   24   24     Sn   50  --   1.51060760E+02  1.54078928E+02 -2.65633085E+00  1.23237581E+01
  25   25   25     Sn   50  --   1.46900302E+02  4.64082614E+01 -1.09447646E-01  1.24900331E+01
------------------------------------------------------------------------------------------------
  Sum                            2.29824207E+03  5.02807353E+02 -2.95576064E-11  1.75999997E+02
```

The error bar is the root of the sum of the squares of the two changes in each element's mean. It covers the settings and the choice between these two functionals, and not the choice of how to divide space.

| Element | First run (e) | Lighter settings (e) | HSE06 (e) | ± |
| --- | --- | --- | --- | --- |
| Mg | +1.713 | +1.711 | +1.708 | 0.003 |
| Sn | +1.514 | +1.516 | +1.539 | 0.023 |
| O | -1.381 | -1.384 | -1.395 | 0.011 |
| F | -0.847 | -0.847 | -0.850 | 0.004 |

Hirshfeld's rule divides space otherwise. It shares the density at each point among the atoms in proportion to their free, neutral densities, and usually gives smaller charges. Here it was applied to the smooth valence density of the first run.

```
* Integrated atomic properties
# Integrable properties 1 to 4
# Id   cp   ncp   Name  Z   mult     Volume            Pop             Lap          electrons
  1    1    1      O    8   --   5.35739324E+01  8.37929722E+00 -2.67412178E+00  6.33946274E+00
  2    2    2      O    8   --   5.41095905E+01  8.33385255E+00 -2.65769413E+00  6.34059990E+00
  3    3    3      F    9   --   5.91998054E+01  9.20342189E+00 -2.54564276E+00  7.17670377E+00
  4    4    4      F    9   --   5.88768907E+01  9.22343066E+00 -2.57287492E+00  7.18576388E+00
  5    5    5      F    9   --   6.33476323E+01  9.25620656E+00 -2.32590053E+00  7.21417469E+00
  6    6    6      F    9   --   6.44492054E+01  9.26188259E+00 -2.29932856E+00  7.22539420E+00
  7    7    7      F    9   --   6.00325759E+01  9.26482303E+00 -2.49811214E+00  7.21698842E+00
  8    8    8      F    9   --   5.86688106E+01  9.20130862E+00 -2.58510956E+00  7.17494733E+00
  9    9    9      F    9   --   6.10333270E+01  9.24923004E+00 -2.38363615E+00  7.22603812E+00
  10   10   10     F    9   --   5.85827769E+01  9.27937971E+00 -2.47659971E+00  7.18978764E+00
  11   11   11     F    9   --   5.90941736E+01  9.20898165E+00 -2.48884003E+00  7.19824056E+00
  12   12   12     F    9   --   5.71437647E+01  9.18663412E+00 -2.63864134E+00  7.16334468E+00
  13   13   13     F    9   --   6.35016639E+01  9.26583633E+00 -2.29351935E+00  7.22611113E+00
  14   14   14     F    9   --   5.91995224E+01  9.23488026E+00 -2.54807907E+00  7.17515242E+00
  15   15   15     F    9   --   5.86777985E+01  9.27365216E+00 -2.47042689E+00  7.19286641E+00
  16   16   16     F    9   --   5.75821938E+01  9.20658283E+00 -2.58682650E+00  7.18937656E+00
  17   17   17     Mg   12  --   1.15363943E+02  1.15488194E+01  5.28144977E+00  1.74122988E+00
  18   18   18     Mg   12  --   1.20196389E+02  1.15123928E+01  4.30836451E+00  1.69022464E+00
  19   19   19     Mg   12  --   1.07541835E+02  1.17319097E+01  5.30610844E+00  1.72711071E+00
  20   20   20     Mg   12  --   1.06636699E+02  1.15157712E+01  5.17371673E+00  1.71423987E+00
  21   21   21     Mg   12  --   1.10410922E+02  1.17219702E+01  5.27819567E+00  1.71222898E+00
  22   22   22     Sn   50  --   1.92070838E+02  5.00188912E+01  3.34829385E+00  1.35440076E+01
  23   23   23     Sn   50  --   1.90438793E+02  4.78968364E+01  3.35832967E+00  1.35258895E+01
  24   24   24     Sn   50  --   2.17639903E+02  4.77310186E+01  4.43351297E+00  1.33981417E+01
  25   25   25     Sn   50  --   1.90869088E+02  4.77863866E+01  3.55738182E+00  1.35119763E+01
------------------------------------------------------------------------------------------------
  Sum                            2.29824207E+03  3.97493396E+02  5.27489163E-12  1.76000002E+02
```

critic2 took 15.0 s, reading the grids included, with 16 threads (Intel(R) Xeon(R) Processor @ 2.80GHz).

| Element | Valence | Mean N | Hirshfeld charge (e) | Bader charge (e) |
| --- | --- | --- | --- | --- |
| Mg | 2 | 1.717 | +0.283 | +1.713 |
| Sn | 14 | 13.495 | +0.505 | +1.514 |
| O | 6 | 6.340 | -0.340 | -1.381 |
| F | 7 | 7.197 | -0.197 | -0.847 |

The nominal charges are oxidation states that were assumed with the composition, and not calculated, so they need not be this structure's. Against them the mean Bader charges are Mg +1.71 for +2 (86%), Sn +1.51 for +2 (76%), O -1.38 for -2 (69%) and F -0.85 for -1 (85%).

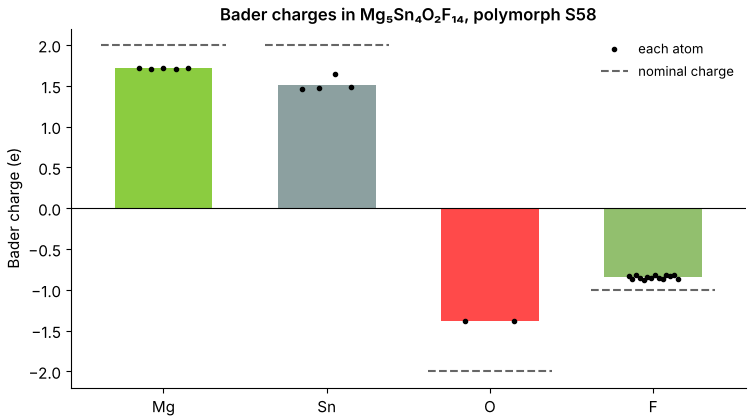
The Bader charge of each atom (dots) and each element's mean (bars), with the assumed nominal charges (dashed).

Neighbours are pairs with no third atom in the sphere that they span, and within 1.2 times either atom's nearest distance, with each distance scaled by the two covalent radii. A contact with under a fifth of the density of the densest one between the same elements is left out, as is one whose line dips twice. Along each pair's straight line the density of all electrons was interpolated, and its least value found. That lies close to the bond critical point of an unbent bond. It is low where closed shells touch, and higher where electrons are shared. Its place divides the distance into two radii.

| Pair | Distance (Å) | In the cell | Least density (e/Å³) | First radius (Å) | Second radius (Å) |
| --- | --- | --- | --- | --- | --- |
| Sn2–O2 | 2.154 | 1 | 0.552 | 1.10 | 1.06 |
| Sn1–O2 | 2.160 | 1 | 0.541 | 1.10 | 1.06 |
| Sn1–O1 | 2.165 | 1 | 0.535 | 1.10 | 1.06 |
| Sn2–O1 | 2.171 | 1 | 0.529 | 1.11 | 1.06 |
| Sn4–O1 | 2.204 | 1 | 0.498 | 1.12 | 1.08 |
| Sn4–O2 | 2.257 | 1 | 0.445 | 1.13 | 1.13 |
| Sn2–F8 | 2.086 | 1 | 0.551 | 1.08 | 1.00 |
| Sn3–F3 | 2.093 | 1 | 0.541 | 1.09 | 1.00 |
| Sn1–F13 | 2.099 | 1 | 0.535 | 1.09 | 1.01 |
| Sn3–F11 | 2.135 | 1 | 0.490 | 1.11 | 1.02 |
| Sn3–F6 | 2.208 | 1 | 0.412 | 1.13 | 1.08 |
| Sn4–F12 | 2.225 | 1 | 0.404 | 1.13 | 1.09 |
| Sn4–F1 | 2.253 | 1 | 0.380 | 1.15 | 1.10 |
| Mg4–F4 | 1.875 | 1 | 0.401 | 0.84 | 1.03 |
| Mg1–F4 | 1.890 | 1 | 0.383 | 0.85 | 1.04 |
| Mg2–F5 | 1.894 | 1 | 0.381 | 0.85 | 1.04 |
| Mg1–F11 | 1.897 | 1 | 0.365 | 0.85 | 1.04 |
| Mg4–F9 | 1.919 | 1 | 0.353 | 0.84 | 1.07 |
| Mg1–F3 | 1.922 | 1 | 0.338 | 0.86 | 1.06 |
| Mg5–F7 | 1.924 | 1 | 0.347 | 0.85 | 1.08 |
| Mg3–F7 | 1.935 | 1 | 0.335 | 0.85 | 1.08 |
| Mg5–F10 | 1.953 | 1 | 0.312 | 0.86 | 1.09 |
| Mg3–F14 | 1.972 | 1 | 0.298 | 0.87 | 1.10 |
| Mg2–F1 | 1.976 | 1 | 0.301 | 0.87 | 1.11 |
| Mg5–F13 | 1.976 | 1 | 0.285 | 0.87 | 1.11 |
| Mg3–F8 | 1.983 | 1 | 0.279 | 0.87 | 1.11 |
| Mg3–F9 | 1.984 | 1 | 0.293 | 0.87 | 1.11 |
| Mg4–F10 | 1.987 | 1 | 0.285 | 0.87 | 1.11 |
| Mg3–F10 | 1.992 | 1 | 0.280 | 0.88 | 1.12 |
| Mg4–F2 | 2.000 | 1 | 0.283 | 0.88 | 1.12 |
| Mg2–F12 | 2.001 | 1 | 0.280 | 0.88 | 1.12 |
| Mg3–F2 | 2.006 | 1 | 0.272 | 0.88 | 1.12 |
| Mg5–F14 | 2.008 | 1 | 0.271 | 0.88 | 1.12 |
| Mg4–F6 | 2.032 | 1 | 0.251 | 0.89 | 1.14 |
| Mg5–F2 | 2.039 | 1 | 0.249 | 0.90 | 1.14 |
| Mg1–F12 | 2.040 | 1 | 0.242 | 0.90 | 1.14 |
| Mg5–F6 | 2.043 | 1 | 0.243 | 0.90 | 1.14 |
| Mg1–F1 | 2.055 | 1 | 0.234 | 0.90 | 1.15 |
| Mg1–F5 | 2.096 | 1 | 0.208 | 0.92 | 1.17 |
| Mg4–F14 | 2.108 | 1 | 0.210 | 0.93 | 1.18 |
| Mg2–O1 | 2.053 | 1 | 0.292 | 0.88 | 1.17 |
| Mg2–O2 | 2.060 | 1 | 0.287 | 0.89 | 1.17 |
| Sn1–Sn4 | 3.483 | 1 | 0.122 | 1.74 | 1.74 |
| Mg4–Mg5 | 2.792 | 1 | 0.102 | 1.56 | 1.23 |

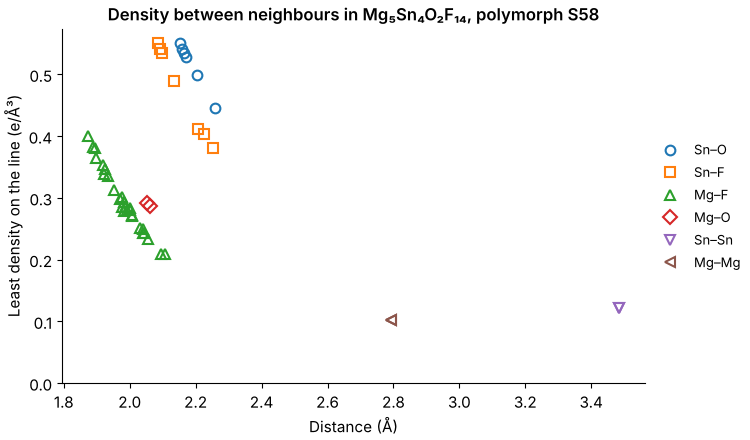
The least electron density on the straight line between each pair of neighbours, against their distance.

This is the density in e/Å³ along the densest contact of each pair of elements, against the share of the way from the first atom to the second.

| Share | Sn–O, 2.15 Å | Sn–F, 2.09 Å | Mg–F, 1.87 Å | Mg–O, 2.05 Å | Sn–Sn, 3.48 Å | Mg–Mg, 2.79 Å |
| --- | --- | --- | --- | --- | --- | --- |
| 0.15 | 30.1 | 31.5 | 20.9 | 16.9 | 10.7 | 6.36 |
| 0.20 | 19.1 | 20.5 | 9.45 | 6.86 | 3.02 | 1.77 |
| 0.25 | 9.6 | 10.8 | 4.04 | 2.69 | 1.02 | 0.524 |
| 0.30 | 4.32 | 5.03 | 1.74 | 1.09 | 0.473 | 0.199 |
| 0.35 | 1.98 | 2.33 | 0.812 | 0.5 | 0.271 | 0.119 |
| 0.40 | 1.02 | 1.17 | 0.474 | 0.315 | 0.178 | 0.104 |
| 0.45 | 0.655 | 0.707 | 0.401 | 0.299 | 0.135 | 0.102 |
| 0.50 | 0.553 | 0.559 | 0.473 | 0.374 | 0.122 | 0.102 |
| 0.55 | 0.595 | 0.586 | 0.667 | 0.525 | 0.138 | 0.102 |
| 0.60 | 0.759 | 0.765 | 1.02 | 0.78 | 0.185 | 0.103 |
| 0.65 | 1.09 | 1.16 | 1.63 | 1.21 | 0.28 | 0.119 |
| 0.70 | 1.67 | 1.89 | 2.63 | 1.89 | 0.479 | 0.199 |
| 0.75 | 2.61 | 3.19 | 4.27 | 2.97 | 1.02 | 0.524 |
| 0.80 | 4.05 | 5.41 | 6.82 | 4.55 | 2.99 | 1.77 |
| 0.85 | 5.96 | 8.77 | 10.3 | 6.57 | 10.6 | 6.36 |

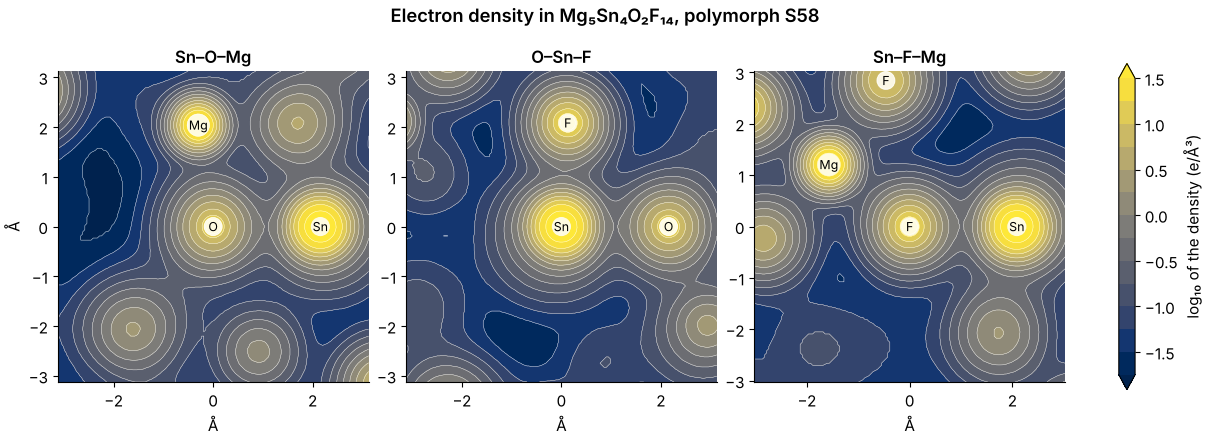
The density of all electrons in planes through Sn–O–Mg, O–Sn–F and Sn–F–Mg, with contours a quarter of a decade apart. Atoms within 0.35 Å of a plane are labelled.

The electron localisation function, ELF, is near 1 where electrons pair, 0.5 in a uniform gas, and near 0 between closed shells. It was found from the smooth valence orbitals on a grid of 30×36×80 points, so it is only qualitative near a nucleus, and means nothing inside the cores. These are its values along the same lines.

| Share | Sn–O | Sn–F | Mg–F | Mg–O | Sn–Sn | Mg–Mg |
| --- | --- | --- | --- | --- | --- | --- |
| 0.25 | 0.05 | 0.04 | 0.06 | 0.06 | 0.41 | 0.01 |
| 0.30 | 0.12 | 0.10 | 0.15 | 0.17 | 0.46 | 0.02 |
| 0.35 | 0.20 | 0.17 | 0.29 | 0.35 | 0.48 | 0.03 |
| 0.40 | 0.24 | 0.21 | 0.45 | 0.54 | 0.48 | 0.04 |
| 0.45 | 0.22 | 0.19 | 0.57 | 0.67 | 0.36 | 0.04 |
| 0.50 | 0.24 | 0.17 | 0.67 | 0.75 | 0.30 | 0.04 |
| 0.55 | 0.38 | 0.26 | 0.75 | 0.80 | 0.40 | 0.04 |
| 0.60 | 0.60 | 0.48 | 0.81 | 0.84 | 0.54 | 0.04 |
| 0.65 | 0.77 | 0.70 | 0.83 | 0.87 | 0.52 | 0.03 |
| 0.70 | 0.83 | 0.80 | 0.84 | 0.87 | 0.47 | 0.02 |
| 0.75 | 0.83 | 0.81 | 0.82 | 0.86 | 0.41 | 0.01 |

| Pair | Mean ELF where the density is least |
| --- | --- |
| Sn–O | 0.24 |
| Sn–F | 0.17 |
| Mg–F | 0.49 |
| Mg–O | 0.62 |
| Sn–Sn | 0.30 |
| Mg–Mg | 0.04 |

Only the outer shell of Mg counts in this ELF, which raises it beside that element even where a bond is ionic. A high value there doesn't show covalent bonding.

Its maxima above 0.6 that lie over 0.45 Å from every nucleus mark bonding pairs, lone pairs, or the closed outer shell of an anion or a cation. One this close to a heavy atom can lie inside its core. In a void with almost no density the function is unreliable. Those over 0.5 Å beyond the nearest atom's covalent radius aren't listed. This is the highest beside each site.

| Nearest site | ELF | Fractional position | Distance (Å) | Next nearest | Its distance (Å) |
| --- | --- | --- | --- | --- | --- |
| O2 | 0.88 | 0.900 0.944 0.412 | 0.61 | Mg2 | 1.45 |
| O1 | 0.88 | 0.900 0.583 0.412 | 0.64 | Mg2 | 1.42 |
| F12 | 0.85 | 0.933 0.472 0.612 | 0.56 | Mg2 | 2.27 |
| F1 | 0.85 | 0.933 0.056 0.612 | 0.55 | Mg1 | 2.29 |
| F8 | 0.85 | 0.767 0.778 0.212 | 0.55 | Mg3 | 2.19 |
| F13 | 0.85 | 0.133 0.278 0.212 | 0.55 | Mg5 | 2.19 |
| F6 | 0.85 | 0.267 0.306 0.875 | 0.57 | Mg5 | 2.10 |
| F2 | 0.85 | 0.833 0.472 0.975 | 0.56 | Mg3 | 2.06 |
| F3 | 0.85 | 0.433 0.111 0.650 | 0.56 | Mg1 | 2.13 |
| F11 | 0.85 | 0.600 0.583 0.675 | 0.56 | Mg1 | 2.00 |
| F9 | 0.85 | 0.600 0.833 0.862 | 0.55 | Mg4 | 2.15 |
| F14 | 0.85 | 0.333 0.667 0.088 | 0.55 | Mg3 | 2.11 |
| F4 | 0.85 | 0.967 0.694 0.775 | 0.54 | Mg1 | 2.08 |
| F10 | 0.85 | 0.100 0.056 0.012 | 0.58 | Mg5 | 1.38 |
| Sn4 | 0.84 | 0.500 0.278 0.500 | 1.52 | F5 | 2.64 |
| F5 | 0.84 | 0.367 0.806 0.475 | 0.53 | Mg2 | 2.22 |
| F7 | 0.84 | 0.567 0.000 0.075 | 0.59 | Mg3 | 1.36 |
| Sn3 | 0.82 | 0.000 0.222 0.775 | 1.53 | F6 | 2.44 |
| Sn2 | 0.79 | 0.467 0.806 0.288 | 1.44 | F8 | 2.29 |
| Sn1 | 0.75 | 0.433 0.333 0.275 | 1.43 | F13 | 2.27 |

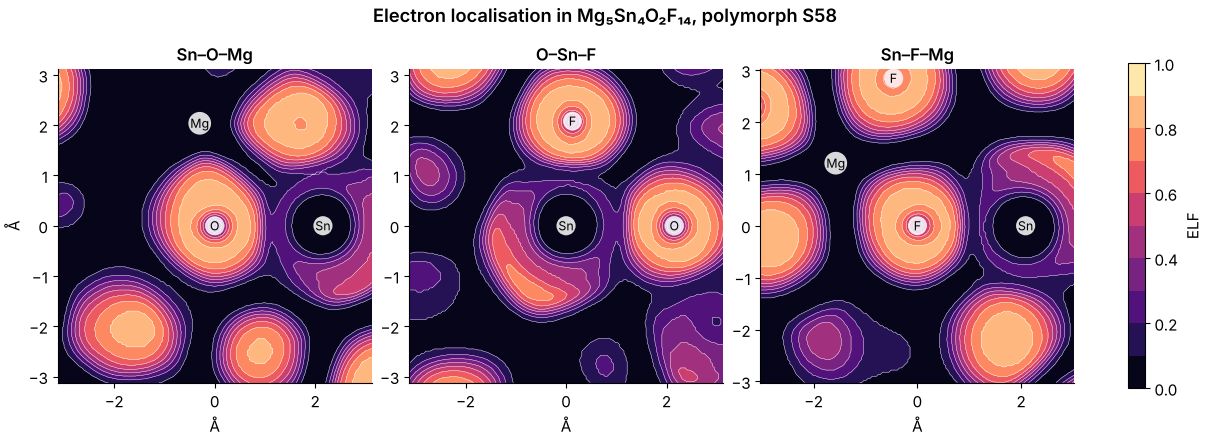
The electron localisation function of the valence electrons in planes through Sn–O–Mg, O–Sn–F and Sn–F–Mg. Atoms within 0.35 Å of a plane are labelled, and values inside their cores mean nothing. Any specks or ragged edges where the density is low are numerical noise.

VASP averages an electron's electrostatic energy in the smooth density over a small sphere round each nucleus. Between atoms of one element, a lower energy tends to bind the core electrons more tightly. It isn't a core level, which also feels exchange and correlation, and the true shape of the atom's own shells inside its sphere. So calculated core levels can split by more or less. These are VASP's values in eV, with the atoms in order of atomic number.

```
 average (electrostatic) potential at core
       1-121.4250       2-121.3888       3-120.1337       4-119.2275       5-119.2736
       6-118.6012       7-119.7403       8-119.6264       9-118.8022      10-120.0295
      11-119.0386      12-119.5620      13-118.9306      14-120.1234      15-120.0008
      16-119.2588      17 -40.0004      18 -40.8946      19 -39.9683      20 -39.9832
      21 -40.1794      22 -83.1457      23 -83.1737      24 -82.6652      25 -83.2775
```

| Site | Energy at the core (eV) | Below the element's mean (eV) | Madelung potential of the Bader charges (V) | Of the nominal charges (V) |
| --- | --- | --- | --- | --- |
| Mg1 | -40.000 | -0.20 | -20.28 | -24.21 |
| Mg2 | -40.895 | +0.69 | -19.16 | -24.28 |
| Mg3 | -39.968 | -0.24 | -19.01 | -21.51 |
| Mg4 | -39.983 | -0.22 | -18.67 | -21.42 |
| Mg5 | -40.179 | -0.03 | -18.89 | -21.35 |
| Sn1 | -83.146 | +0.08 | -13.49 | -18.71 |
| Sn2 | -83.174 | +0.11 | -13.57 | -18.74 |
| Sn3 | -82.665 | -0.40 | -16.60 | -19.98 |
| Sn4 | -83.278 | +0.21 | -14.17 | -19.78 |
| O1 | -121.425 | +0.02 | +15.30 | +20.56 |
| O2 | -121.389 | -0.02 | +15.16 | +20.43 |
| F1 | -120.134 | +0.68 | +8.91 | +9.93 |
| F2 | -119.228 | -0.23 | +10.84 | +13.11 |
| F3 | -119.274 | -0.18 | +7.69 | +9.17 |
| F4 | -118.601 | -0.85 | +9.40 | +10.92 |
| F5 | -119.740 | +0.29 | +10.89 | +11.76 |
| F6 | -119.626 | +0.17 | +9.67 | +11.85 |
| F7 | -118.802 | -0.65 | +10.49 | +12.98 |
| F8 | -120.029 | +0.58 | +9.08 | +11.60 |
| F9 | -119.039 | -0.41 | +9.78 | +11.84 |
| F10 | -119.562 | +0.11 | +11.38 | +13.76 |
| F11 | -118.931 | -0.52 | +7.54 | +8.87 |
| F12 | -120.123 | +0.67 | +8.80 | +9.86 |
| F13 | -120.001 | +0.55 | +9.07 | +11.61 |
| F14 | -119.259 | -0.19 | +11.32 | +13.81 |

The Madelung potentials are Ewald sums over point charges at the other nuclei. A higher one binds electrons more tightly, but it leaves out the atom's own charge and the shapes of its neighbours, so it need not follow small shifts. Their energy, E = ½ Σ qV, is -8.18 eV per atom with the Bader charges and -12.46 with the nominal ones.

## Thermal expansion and heat capacity of polymorph S58

The phonons here are calculated in the learned interatomic potential that was used for the structure search.

A harmonic crystal doesn't expand. A real one does because its frequencies change with strain, so that straining it can lower the phonons' free energy at the cost of some elastic energy. Two routes are taken. The first expands to first order about the static structure, which gives every direction. The second finds the least of the free energy over several volumes, which also gives the bulk modulus against temperature, but it keeps the static shape of the cell at each volume. Neither includes the change of frequency that the phonons' own amplitudes bring.

Polymorph S58's values are those of ordering S58 (P1, 25 atoms) alone. It stands for 100% of the weight at 300 K, which is its own and that of any other orderings that weren't calculated and are assigned to it. It is periodic, so disorder among the sites isn't included.

### Polymorph S58

The ordering (P1, 25 atoms) was taken from DFT and relaxed again in the learned potential, since phonons need a structure at rest in the forces that are used. Its volume went from 13.623 to 13.787 Å³ per atom, a change of 1.2%, and the furthest that an atom moved within the cell was 0.048 Å. The conventional cell is then a = 5.037, b = 5.436 and c = 12.593 Å, with α = 88.9°, β = 89.2° and γ = 89.0°.

The force constants come from moving each of the 25 atoms of the primitive cell by ±0.02 Å along three axes, in a supercell of 3200 atoms whose shortest repeat is 36.5 Å. On a mesh of 12×12×4 wave vectors, which avoids Γ, the frequencies reach 18.85 THz and average 8.48 THz. As interpolated, the lowest is imaginary, at 0.39i THz, and the 0.00% of the modes that are imaginary or under 0.1 THz are left out of every sum.

The softest interpolated modes were calculated again in supercells that hold their wave vectors, which are given in the conventional cell's reciprocal axes.

| q | Atoms in the supercell | Lowest mode as interpolated (THz) | Calculated directly (THz) |
| --- | --- | --- | --- |
| (−1/21, −1/21, −1/7) | 525 | 0.41i | 0.36 |

The mesh's modes are spread as follows, per atom of the crystal. Each mode is divided among the elements by their shares of its kinetic energy.

| Frequency (THz) | All | O | F | Mg | Sn |
| --- | --- | --- | --- | --- | --- |
| 0.00 to 0.63 | 0.0024 | 0.0001 | 0.0007 | 0.0003 | 0.0013 |
| 0.63 to 1.26 | 0.0240 | 0.0009 | 0.0057 | 0.0024 | 0.0151 |
| 1.26 to 1.88 | 0.0851 | 0.0032 | 0.0175 | 0.0060 | 0.0584 |
| 1.88 to 2.51 | 0.1522 | 0.0036 | 0.0385 | 0.0100 | 0.1001 |
| 2.51 to 3.14 | 0.1540 | 0.0017 | 0.0621 | 0.0097 | 0.0805 |
| 3.14 to 3.77 | 0.1696 | 0.0014 | 0.0855 | 0.0143 | 0.0684 |
| 3.77 to 4.40 | 0.1378 | 0.0009 | 0.0868 | 0.0162 | 0.0338 |
| 4.40 to 5.03 | 0.1399 | 0.0012 | 0.0960 | 0.0175 | 0.0251 |
| 5.03 to 5.65 | 0.1431 | 0.0009 | 0.1024 | 0.0216 | 0.0181 |
| 5.65 to 6.28 | 0.1419 | 0.0013 | 0.1043 | 0.0215 | 0.0149 |
| 6.28 to 6.91 | 0.1383 | 0.0018 | 0.1032 | 0.0205 | 0.0128 |
| 6.91 to 7.54 | 0.1343 | 0.0021 | 0.1007 | 0.0216 | 0.0099 |
| 7.54 to 8.17 | 0.1243 | 0.0052 | 0.0878 | 0.0246 | 0.0066 |
| 8.17 to 8.80 | 0.1225 | 0.0045 | 0.0931 | 0.0202 | 0.0047 |
| 8.80 to 9.42 | 0.1003 | 0.0089 | 0.0700 | 0.0188 | 0.0026 |
| 9.42 to 10.05 | 0.1021 | 0.0129 | 0.0579 | 0.0278 | 0.0035 |
| 10.05 to 10.68 | 0.1022 | 0.0128 | 0.0577 | 0.0288 | 0.0030 |
| 10.68 to 11.31 | 0.1162 | 0.0187 | 0.0578 | 0.0356 | 0.0042 |
| 11.31 to 11.94 | 0.1035 | 0.0175 | 0.0505 | 0.0327 | 0.0028 |
| 11.94 to 12.57 | 0.1131 | 0.0138 | 0.0527 | 0.0437 | 0.0028 |
| 12.57 to 13.19 | 0.0971 | 0.0116 | 0.0517 | 0.0318 | 0.0020 |
| 13.19 to 13.82 | 0.0897 | 0.0184 | 0.0471 | 0.0225 | 0.0018 |
| 13.82 to 14.45 | 0.0897 | 0.0149 | 0.0428 | 0.0308 | 0.0012 |
| 14.45 to 15.08 | 0.1164 | 0.0193 | 0.0613 | 0.0343 | 0.0016 |
| 15.08 to 15.71 | 0.0921 | 0.0179 | 0.0463 | 0.0265 | 0.0014 |
| 15.71 to 16.34 | 0.0651 | 0.0124 | 0.0332 | 0.0186 | 0.0009 |
| 16.34 to 16.96 | 0.0506 | 0.0146 | 0.0217 | 0.0134 | 0.0009 |
| 16.96 to 17.59 | 0.0507 | 0.0120 | 0.0233 | 0.0145 | 0.0008 |
| 17.59 to 18.22 | 0.0335 | 0.0039 | 0.0177 | 0.0112 | 0.0006 |
| 18.22 to 18.85 | 0.0082 | 0.0014 | 0.0040 | 0.0025 | 0.0002 |

#### Heat capacity and entropy

With x = hν/kT, a mode adds k·x²eˣ/(eˣ − 1)² to the heat capacity, k[x/(eˣ − 1) − ln(1 − e⁻ˣ)] to the entropy, and hν/2 + kT ln(1 − e⁻ˣ) to the free energy. These are averaged over the mesh, and given per atom. The mean square frequency is 93.05 THz², which corresponds to a Debye temperature of (h/k)·√(5⟨ν²⟩/3) = 598 K.

| T (K) | Free energy (meV) | Energy (meV) | Entropy (k) | Cv (k) | Cv (J/(g K)) |
| --- | --- | --- | --- | --- | --- |
| 0 | 52.63 | 52.63 | 0.0000 | 0.0000 | 0.0000 |
| 30 | 52.57 | 52.78 | 0.0822 | 0.2053 | 0.0477 |
| 40 | 52.47 | 53.02 | 0.1609 | 0.3505 | 0.0815 |
| 50 | 52.29 | 53.39 | 0.2552 | 0.5006 | 0.1164 |
| 75 | 51.45 | 54.87 | 0.5281 | 0.8657 | 0.2012 |
| 100 | 50.00 | 57.10 | 0.8236 | 1.1983 | 0.2785 |
| 125 | 47.90 | 60.00 | 1.1230 | 1.4894 | 0.3462 |
| 150 | 45.16 | 63.48 | 1.4170 | 1.7358 | 0.4034 |
| 200 | 37.85 | 71.81 | 1.9706 | 2.1053 | 0.4893 |
| 250 | 28.26 | 81.44 | 2.4685 | 2.3495 | 0.5461 |
| 300 | 16.65 | 91.94 | 2.9122 | 2.5122 | 0.5839 |
| 350 | 3.24 | 103.02 | 3.3084 | 2.6235 | 0.6098 |
| 400 | −11.80 | 114.50 | 3.6641 | 2.7020 | 0.6280 |
| 450 | −28.29 | 126.27 | 3.9858 | 2.7589 | 0.6412 |
| 500 | −46.10 | 138.25 | 4.2788 | 2.8013 | 0.6511 |
| 600 | −85.26 | 162.66 | 4.7950 | 2.8588 | 0.6644 |
| 700 | −128.54 | 187.46 | 5.2386 | 2.8948 | 0.6728 |
| 800 | −175.39 | 212.52 | 5.6268 | 2.9187 | 0.6784 |
| 900 | −225.39 | 237.75 | 5.9716 | 2.9353 | 0.6822 |
| 1000 | −278.21 | 263.09 | 6.2815 | 2.9473 | 0.6850 |

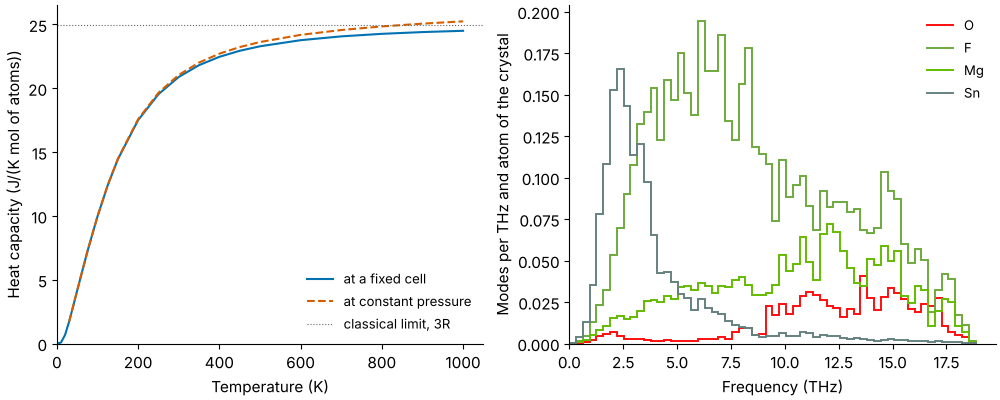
The lattice's heat capacity in S58 (left), and the density of the phonons from which it comes, divided among the elements by their shares of each mode's kinetic energy (right).

#### Stiffness

The cell was strained by ±0.6% in each of the six Voigt directions, with shears as engineering strains, and its atoms were relaxed each time. x, y and z are the Cartesian axes in which the conventional cell's unit vectors are a = (1.000, 0.000, 0.000), b = (0.018, 1.000, 0.000), c = (0.015, 0.019, 1.000). Stresses are in GPa, and positive in tension.

| Strain | xx | yy | zz | yz | xz | xy | Energy (meV/atom) | Largest shift (Å) |
| --- | --- | --- | --- | --- | --- | --- | --- | --- |
| +xx | 0.370 | 0.120 | 0.163 | 0.007 | −0.038 | −0.017 | 0.096 | 0.014 |
| −xx | −0.379 | −0.127 | −0.173 | −0.006 | 0.040 | 0.017 | 0.098 | 0.014 |
| +yy | 0.119 | 0.657 | 0.130 | −0.005 | 0.018 | −0.023 | 0.170 | 0.017 |
| −yy | −0.126 | −0.667 | −0.133 | −0.005 | −0.018 | 0.021 | 0.172 | 0.017 |
| +zz | 0.163 | 0.129 | 0.545 | −0.002 | 0.035 | −0.010 | 0.141 | 0.014 |
| −zz | −0.173 | −0.135 | −0.561 | 0.002 | −0.037 | 0.011 | 0.144 | 0.014 |
| +yz | 0.009 | 0.005 | 0.000 | 0.139 | −0.008 | 0.020 | 0.037 | 0.014 |
| −yz | −0.007 | 0.005 | 0.001 | −0.146 | 0.008 | −0.023 | 0.037 | 0.013 |
| +xz | −0.041 | 0.017 | 0.034 | −0.008 | 0.158 | 0.012 | 0.041 | 0.011 |
| −xz | 0.038 | −0.020 | −0.038 | 0.008 | −0.157 | −0.011 | 0.044 | 0.011 |
| +xy | −0.017 | −0.025 | −0.010 | 0.023 | 0.011 | 0.148 | 0.041 | 0.014 |
| −xy | 0.015 | 0.021 | 0.010 | −0.022 | −0.012 | −0.147 | 0.041 | 0.014 |

Each column of the stiffness is the difference between two such stresses over 0.012. So C₁₁ = (0.370 − (−0.379))/0.012 = 62.4 GPa. Making the matrix symmetric and giving it the relaxed structure's symmetry changes no entry by more than 0.2 GPa.

| C (GPa) | xx | yy | zz | yz | xz | xy |
| --- | --- | --- | --- | --- | --- | --- |
| xx | 62.4 | 20.5 | 28.0 | 1.2 | −6.5 | −2.7 |
| yy | 20.5 | 110.4 | 21.9 | 0.0 | 3.0 | −3.8 |
| zz | 28.0 | 21.9 | 92.2 | −0.2 | 6.0 | −1.7 |
| yz | 1.2 | 0.0 | −0.2 | 23.7 | −1.3 | 3.7 |
| xz | −6.5 | 3.0 | 6.0 | −1.3 | 26.2 | 1.9 |
| xy | −2.7 | −3.8 | −1.7 | 3.7 | 1.9 | 24.6 |

Its least eigenvalue is 19.3 GPa, so it resists every strain. Its inverse is the compliance S, and one over the sum of S's upper left nine entries is the static bulk modulus under even pressure, 42.8 GPa.

#### Grüneisen parameters

The force constants were calculated again in each of the twelve strained cells. A mode with eigenvector e and angular frequency ω then has γᵢ = −⟨e|∂D/∂εᵢ|e⟩/(2ω²) = −∂ln ω/∂εᵢ, where D is the dynamical matrix, and its volume parameter is the mean of γ along x, y and z. The optical modes at Γ are these. Modes within 0.005 THz share their mean. No separate long-range electric term is added to the phonons, so the splitting of longitudinal from transverse optical modes is missing at Γ and rough near it.

| Mode | THz | Mostly | γ xx | γ yy | γ zz | γ volume |
| --- | --- | --- | --- | --- | --- | --- |
| 4 | 1.03 | Sn 64% | −2.15 | −6.33 | −5.29 | −4.59 |
| 5 | 1.70 | Sn 51% | 1.58 | 0.69 | 0.83 | 1.03 |
| 6 | 1.76 | F 73% | −0.67 | −0.51 | 1.59 | 0.13 |
| 7 | 2.04 | Sn 62% | 1.31 | 0.08 | 0.67 | 0.69 |
| 8 | 2.34 | F 47% | 0.79 | −0.27 | 0.68 | 0.40 |
| 9 | 2.58 | Sn 77% | 1.41 | 0.23 | 1.56 | 1.07 |
| 10 | 2.87 | Sn 50% | 0.14 | 0.16 | 1.26 | 0.52 |
| 11 | 2.95 | Sn 47% | 0.64 | −0.02 | 0.64 | 0.42 |
| 12 | 3.16 | F 63% | 0.65 | 0.42 | −0.25 | 0.27 |
| 13 | 3.23 | Sn 55% | 0.33 | 0.88 | 0.98 | 0.73 |
| 14 | 3.31 | F 58% | 0.67 | 0.05 | 0.69 | 0.47 |
| 15 | 3.47 | Sn 62% | 0.49 | 0.10 | −1.09 | −0.17 |
| 16 | 3.68 | F 48% | −0.24 | −0.24 | 0.03 | −0.15 |
| 17 | 3.83 | F 68% | 0.98 | 0.66 | 0.48 | 0.70 |
| 18 | 4.22 | F 50% | 0.70 | 0.44 | 0.44 | 0.53 |
| 19 | 4.36 | F 60% | 0.85 | 1.59 | 1.36 | 1.27 |
| 20 | 4.42 | F 49% | 0.85 | 0.77 | 0.86 | 0.83 |
| 21 | 4.75 | F 65% | 0.85 | 0.76 | 0.59 | 0.73 |
| 22 | 5.20 | F 82% | 0.77 | 0.48 | −0.20 | 0.35 |
| 23 | 5.24 | F 84% | 1.22 | 1.08 | −0.42 | 0.63 |
| 24 | 5.40 | F 70% | 0.46 | 0.71 | 0.47 | 0.55 |
| 25 | 5.47 | F 65% | 0.40 | 0.91 | 0.90 | 0.74 |
| 26 | 5.94 | F 57% | −0.14 | 0.28 | 2.06 | 0.73 |
| 27 | 6.08 | F 66% | 0.42 | 0.50 | 0.92 | 0.61 |
| 28 | 6.11 | F 76% | 0.83 | 0.71 | 1.08 | 0.87 |
| 29 | 6.18 | F 90% | 1.37 | 0.86 | 0.83 | 1.02 |
| 30 | 6.45 | F 73% | 0.70 | 1.10 | 0.78 | 0.86 |
| 31 | 6.63 | F 79% | 0.64 | 0.30 | 0.51 | 0.48 |
| 32 | 6.94 | F 75% | −0.05 | −0.10 | 1.17 | 0.34 |
| 33 | 7.16 | F 75% | 0.38 | 0.61 | 0.96 | 0.65 |
| 34 | 7.35 | F 76% | 0.10 | 0.41 | 0.38 | 0.30 |
| 35 | 7.38 | F 50% | 0.38 | 0.67 | 0.81 | 0.62 |
| 36 | 7.68 | F 77% | −0.08 | 0.35 | 1.44 | 0.57 |
| 37 | 7.78 | F 62% | 0.41 | 0.95 | 1.04 | 0.80 |
| 38 | 7.97 | F 73% | 0.74 | 0.41 | 1.01 | 0.72 |
| 39 | 8.10 | F 79% | 0.53 | 1.06 | 1.22 | 0.94 |
| 40 | 8.29 | F 88% | 1.13 | 1.23 | 0.74 | 1.03 |
| 41 | 8.38 | F 75% | 0.49 | 0.43 | 0.68 | 0.53 |
| 42 | 8.68 | F 75% | 0.42 | 0.73 | 0.57 | 0.58 |
| 43 | 9.05 | F 54% | 0.55 | 0.88 | 0.74 | 0.72 |
| 44 | 9.25 | F 58% | 0.52 | 0.98 | 0.69 | 0.73 |
| 45 | 9.32 | F 56% | 0.51 | 0.65 | 0.74 | 0.64 |
| 46 | 9.62 | O 36% | 0.50 | 0.73 | 0.66 | 0.63 |
| 47 | 9.82 | F 69% | 0.79 | 1.30 | 0.70 | 0.93 |
| 48 | 10.23 | Mg 48% | 0.72 | −0.37 | 1.48 | 0.61 |
| 49 | 10.24 | F 93% | 1.10 | 1.28 | 0.54 | 0.97 |
| 50 | 10.56 | F 63% | 0.70 | 0.33 | 0.51 | 0.51 |
| 51 | 10.62 | O 42% | 0.48 | 0.62 | 0.47 | 0.52 |
| 52 | 10.93 | Mg 44% | 0.16 | 0.83 | 0.50 | 0.50 |
| 53 | 11.24 | Mg 44% | 0.62 | 1.20 | 0.72 | 0.84 |
| 54 | 11.34 | Mg 45% | 1.02 | 1.46 | 0.75 | 1.08 |
| 55 | 11.54 | F 73% | 0.33 | 1.65 | 0.72 | 0.90 |
| 56 | 12.00 | F 51% | 0.74 | 0.75 | 0.56 | 0.68 |
| 57 | 12.31 | Mg 39% | 0.43 | 0.94 | 0.73 | 0.70 |
| 58 | 12.52 | F 58% | 1.03 | 0.57 | 0.72 | 0.77 |
| 59 | 12.65 | O 43% | 0.09 | 0.81 | 0.43 | 0.44 |
| 60 | 12.85 | F 55% | 0.99 | 0.78 | 0.69 | 0.82 |
| 61 | 13.24 | F 65% | 0.97 | 0.28 | 1.60 | 0.95 |
| 62 | 13.50 | Mg 54% | 0.62 | 0.71 | 0.97 | 0.77 |
| 63 | 13.72 | O 51% | 0.66 | 0.77 | 1.10 | 0.84 |
| 64 | 14.23 | F 77% | 0.97 | 1.27 | 0.92 | 1.06 |
| 65 | 14.39 | F 65% | 1.08 | 0.89 | 0.52 | 0.83 |
| 66 | 14.43 | F 78% | 1.25 | 0.74 | 0.46 | 0.82 |
| 67 | 14.81 | F 68% | 0.80 | 0.77 | 0.48 | 0.69 |
| 68 | 14.97 | F 39% | 0.39 | 0.47 | 0.64 | 0.50 |
| 69 | 15.22 | F 52% | 0.88 | 0.70 | 0.53 | 0.71 |
| 70 | 15.33 | Mg 49% | 0.38 | 0.56 | 0.36 | 0.43 |
| 71 | 15.73 | F 72% | 0.64 | 1.02 | 0.36 | 0.67 |
| 72 | 16.14 | F 40% | 0.41 | 0.78 | 0.87 | 0.69 |
| 73 | 16.72 | F 53% | 0.38 | 0.62 | 0.87 | 0.62 |
| 74 | 17.08 | O 91% | 0.27 | 1.82 | 0.40 | 0.83 |
| 75 | 17.76 | F 67% | 0.32 | 0.28 | 1.08 | 0.56 |

Over the whole mesh, with the branches numbered by frequency at each wave vector:

| Branch | Range (THz) | Mean γ | Its standard deviation | Heat capacity at 300 K (k) | Mostly |
| --- | --- | --- | --- | --- | --- |
| 1 | 0.39i to 1.86 | 0.14 | 0.83 | 0.992 | Sn 72% |
| 2 | 0.41 to 2.01 | 0.25 | 0.53 | 0.995 | Sn 71% |
| 3 | 0.52 to 2.13 | 0.19 | 0.61 | 0.993 | Sn 70% |
| 4 | 1.11 to 2.30 | 0.56 | 0.59 | 0.992 | Sn 67% |
| 5 | 1.41 to 2.37 | 0.85 | 0.37 | 0.990 | Sn 64% |
| 6 | 1.71 to 2.53 | 0.85 | 0.37 | 0.989 | Sn 63% |
| 7 | 2.09 to 2.69 | 0.88 | 0.27 | 0.987 | Sn 62% |
| 8 | 2.26 to 2.85 | 0.66 | 0.35 | 0.985 | Sn 51% |
| 9 | 2.37 to 2.98 | 0.61 | 0.37 | 0.983 | Sn 47% |
| 10 | 2.72 to 3.13 | 0.37 | 0.46 | 0.981 | Sn 52% |
| 11 | 2.94 to 3.26 | 0.44 | 0.31 | 0.979 | Sn 48% |
| 12 | 3.10 to 3.54 | 0.55 | 0.24 | 0.977 | F 52% |
| 13 | 3.24 to 3.71 | 0.48 | 0.27 | 0.975 | F 54% |
| 14 | 3.38 to 3.84 | 0.39 | 0.35 | 0.973 | F 52% |
| 15 | 3.50 to 4.01 | 0.48 | 0.25 | 0.971 | F 56% |
| 16 | 3.66 to 4.11 | 0.56 | 0.24 | 0.968 | F 63% |
| 17 | 3.85 to 4.36 | 0.72 | 0.17 | 0.966 | F 62% |
| 18 | 4.00 to 4.49 | 0.70 | 0.15 | 0.963 | F 64% |
| 19 | 4.24 to 4.63 | 0.89 | 0.38 | 0.959 | F 67% |
| 20 | 4.41 to 4.77 | 0.79 | 0.22 | 0.956 | F 68% |
| 21 | 4.69 to 5.04 | 0.76 | 0.19 | 0.952 | F 67% |
| 22 | 4.86 to 5.20 | 0.72 | 0.21 | 0.948 | F 72% |
| 23 | 4.95 to 5.34 | 0.69 | 0.19 | 0.945 | F 72% |
| 24 | 5.16 to 5.54 | 0.75 | 0.22 | 0.941 | F 72% |
| 25 | 5.32 to 5.72 | 0.73 | 0.16 | 0.938 | F 68% |
| 26 | 5.57 to 5.91 | 0.62 | 0.15 | 0.933 | F 73% |
| 27 | 5.68 to 6.10 | 0.62 | 0.16 | 0.928 | F 72% |
| 28 | 5.92 to 6.28 | 0.79 | 0.18 | 0.924 | F 76% |
| 29 | 6.03 to 6.44 | 0.84 | 0.21 | 0.921 | F 75% |
| 30 | 6.25 to 6.58 | 0.80 | 0.17 | 0.917 | F 73% |
| 31 | 6.38 to 6.75 | 0.66 | 0.17 | 0.912 | F 74% |
| 32 | 6.58 to 7.09 | 0.69 | 0.17 | 0.907 | F 75% |
| 33 | 6.74 to 7.18 | 0.68 | 0.14 | 0.903 | F 77% |
| 34 | 6.86 to 7.37 | 0.68 | 0.20 | 0.899 | F 76% |
| 35 | 7.02 to 7.47 | 0.58 | 0.09 | 0.894 | F 75% |
| 36 | 7.25 to 7.79 | 0.58 | 0.12 | 0.888 | F 72% |
| 37 | 7.52 to 7.98 | 0.62 | 0.13 | 0.880 | F 66% |
| 38 | 7.66 to 8.21 | 0.73 | 0.14 | 0.875 | F 71% |
| 39 | 7.84 to 8.41 | 0.80 | 0.12 | 0.870 | F 75% |
| 40 | 8.09 to 8.52 | 0.80 | 0.12 | 0.865 | F 77% |
| 41 | 8.23 to 8.76 | 0.70 | 0.11 | 0.860 | F 76% |
| 42 | 8.41 to 8.97 | 0.72 | 0.16 | 0.853 | F 73% |
| 43 | 8.74 to 9.24 | 0.65 | 0.11 | 0.844 | F 74% |
| 44 | 9.05 to 9.49 | 0.77 | 0.12 | 0.836 | F 67% |
| 45 | 9.29 to 9.78 | 0.59 | 0.10 | 0.827 | F 61% |
| 46 | 9.57 to 10.00 | 0.58 | 0.11 | 0.818 | F 55% |
| 47 | 9.73 to 10.34 | 0.63 | 0.10 | 0.811 | F 54% |
| 48 | 9.90 to 10.59 | 0.72 | 0.10 | 0.803 | F 58% |
| 49 | 10.25 to 10.79 | 0.76 | 0.08 | 0.796 | F 56% |
| 50 | 10.49 to 11.03 | 0.70 | 0.14 | 0.787 | F 55% |
| 51 | 10.60 to 11.17 | 0.64 | 0.17 | 0.782 | F 47% |
| 52 | 10.91 to 11.39 | 0.62 | 0.17 | 0.773 | F 48% |
| 53 | 11.13 to 11.76 | 0.85 | 0.23 | 0.763 | F 50% |
| 54 | 11.37 to 11.88 | 0.90 | 0.24 | 0.755 | F 51% |
| 55 | 11.62 to 12.11 | 0.71 | 0.16 | 0.747 | F 46% |
| 56 | 11.92 to 12.39 | 0.71 | 0.14 | 0.739 | F 45% |
| 57 | 12.11 to 12.51 | 0.69 | 0.12 | 0.731 | F 47% |
| 58 | 12.35 to 12.80 | 0.68 | 0.08 | 0.723 | F 50% |
| 59 | 12.61 to 12.96 | 0.80 | 0.08 | 0.714 | F 55% |
| 60 | 12.80 to 13.26 | 0.85 | 0.11 | 0.705 | F 51% |
| 61 | 13.12 to 13.54 | 0.86 | 0.10 | 0.696 | F 59% |
| 62 | 13.36 to 13.83 | 0.84 | 0.06 | 0.684 | F 47% |
| 63 | 13.66 to 14.12 | 0.84 | 0.08 | 0.674 | F 49% |
| 64 | 13.85 to 14.39 | 0.80 | 0.08 | 0.665 | F 44% |
| 65 | 14.27 to 14.74 | 0.94 | 0.13 | 0.652 | F 56% |
| 66 | 14.42 to 14.85 | 0.86 | 0.12 | 0.645 | F 53% |
| 67 | 14.62 to 15.01 | 0.73 | 0.10 | 0.638 | F 50% |
| 68 | 14.85 to 15.29 | 0.61 | 0.14 | 0.629 | F 53% |
| 69 | 15.02 to 15.54 | 0.62 | 0.11 | 0.622 | F 50% |
| 70 | 15.35 to 15.89 | 0.65 | 0.08 | 0.610 | F 50% |
| 71 | 15.74 to 16.31 | 0.64 | 0.06 | 0.594 | F 51% |
| 72 | 15.99 to 16.62 | 0.63 | 0.05 | 0.582 | F 48% |
| 73 | 16.22 to 17.56 | 0.65 | 0.07 | 0.562 | O 42% |
| 74 | 16.49 to 17.99 | 0.56 | 0.07 | 0.548 | F 50% |
| 75 | 17.43 to 18.85 | 0.57 | 0.06 | 0.525 | F 54% |

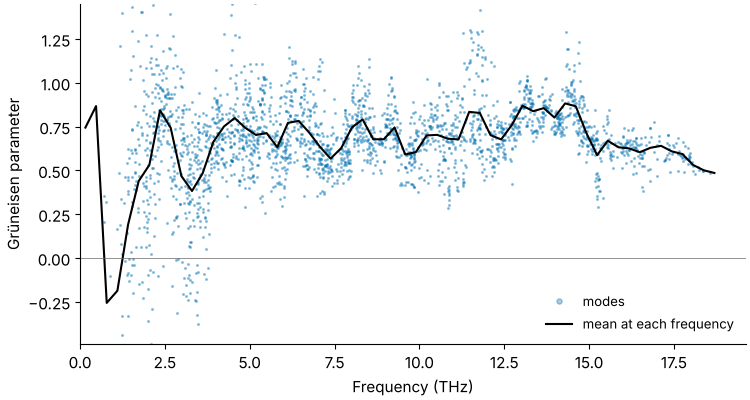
The volume Grüneisen parameters of 2,500 modes of S58 picked at random from the mesh, of which 31 lie outside the plot. A positive one softens as the crystal swells. Modes with a negative one hold 2.9% of the heat capacity at 300 K.

#### Expansion to first order

Warming at a fixed cell builds up a thermal pressure, positive in compression, whose slope with temperature is Σ c·γᵢ/V over the modes, where c is a mode's heat capacity. Letting the cell yield turns that into α = S·Σ c·γ/V. At 300 K, Cv = 2.5122 k per atom and V = 13.787 Å³ per atom, so Cv/V = 2.5159 MPa/K.

| Direction | γ, weighted by heat capacity | Thermal pressure's slope (MPa/K) | α (10⁻⁶/K) |
| --- | --- | --- | --- |
| xx | 0.607 | 1.528 | 15.42 |
| yy | 0.694 | 1.746 | 10.73 |
| zz | 0.701 | 1.764 | 12.10 |
| yz | 0.024 | 0.060 | 1.23 |
| xz | −0.019 | −0.048 | −2.15 |
| xy | −0.009 | −0.022 | 3.33 |

The first three add up to a volume coefficient of 38.2×10⁻⁶/K, and the shears are engineering strains. The tensor's principal values are 9.8, 12.3, 16.1×10⁻⁶/K. Zero-point motion alone swells the static cell by 0.97% in volume. The heat capacity at constant pressure adds T·V·α·C·α, which is 0.0191 k per atom at 300 K.

| T (K) | γ = αBV/Cv | α along a (10⁻⁶/K) | along b | along c | α volume | Volume over the static one (%) | Cp (J/(K mol of atoms)) |
| --- | --- | --- | --- | --- | --- | --- | --- |
| 30 | 0.507 | 1.88 | −0.04 | 0.60 | 2.44 | 0.967 | 1.707 |
| 40 | 0.553 | 3.07 | 0.37 | 1.12 | 4.54 | 0.971 | 2.914 |
| 50 | 0.577 | 4.15 | 0.94 | 1.71 | 6.77 | 0.976 | 4.163 |
| 75 | 0.606 | 6.30 | 2.58 | 3.45 | 12.29 | 1.000 | 7.202 |
| 100 | 0.621 | 8.03 | 4.19 | 5.23 | 17.42 | 1.037 | 9.974 |
| 125 | 0.630 | 9.58 | 5.63 | 6.81 | 21.98 | 1.087 | 12.405 |
| 150 | 0.636 | 10.93 | 6.86 | 8.12 | 25.87 | 1.147 | 14.468 |
| 200 | 0.644 | 13.03 | 8.72 | 10.04 | 31.75 | 1.292 | 17.578 |
| 250 | 0.648 | 14.46 | 9.96 | 11.28 | 35.65 | 1.461 | 19.650 |
| 300 | 0.650 | 15.42 | 10.79 | 12.09 | 38.25 | 1.646 | 21.047 |
| 350 | 0.651 | 16.08 | 11.35 | 12.64 | 40.02 | 1.842 | 22.016 |
| 400 | 0.652 | 16.55 | 11.75 | 13.03 | 41.27 | 2.046 | 22.712 |
| 450 | 0.653 | 16.89 | 12.04 | 13.31 | 42.18 | 2.254 | 23.229 |
| 500 | 0.653 | 17.14 | 12.26 | 13.52 | 42.86 | 2.467 | 23.624 |
| 600 | 0.654 | 17.48 | 12.55 | 13.80 | 43.77 | 2.901 | 24.186 |
| 700 | 0.654 | 17.70 | 12.74 | 13.98 | 44.35 | 3.341 | 24.567 |
| 800 | 0.654 | 17.84 | 12.86 | 14.09 | 44.73 | 3.787 | 24.847 |
| 900 | 0.654 | 17.94 | 12.95 | 14.17 | 44.99 | 4.235 | 25.065 |
| 1000 | 0.655 | 18.01 | 13.01 | 14.23 | 45.18 | 4.686 | 25.245 |

Under 30 K the mesh is too coarse for the few modes that count.

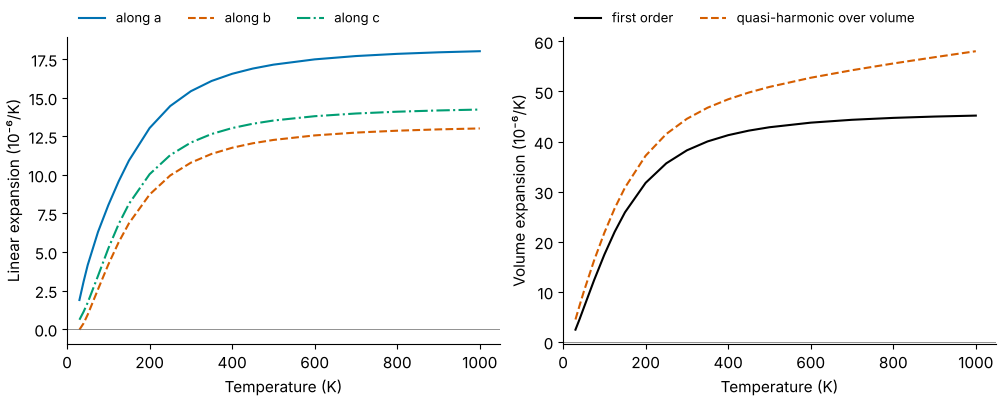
The coefficients of thermal expansion of S58, along the conventional cell's axes to first order (left) and of its volume (right). The quasi-harmonic curve ends where its least free energy leaves the volumes in the fit, or at 1,000 K.

#### The quasi-harmonic approximation over volume

At each of these volumes the cell's shape and the atoms were relaxed in the static potential, and the phonons were calculated again. Energies are in meV per atom, the static one being measured from the static minimum.

| Change (%) | Volume (Å³/atom) | Static energy | Static pressure (GPa) | Lowest mode (THz) | Mean (THz) | Phonons' free energy at 0 K | 300 K | 600 K | 900 K | In the fit |
| --- | --- | --- | --- | --- | --- | --- | --- | --- | --- | --- |
| −3.5 | 13.304 | 2.41 | 1.663 | 0.38i | 8.697 | 53.95 | 19.00 | −81.11 | −219.33 | yes |
| −2.0 | 13.511 | 0.76 | 0.902 | 0.41i | 8.605 | 53.38 | 18.01 | −82.85 | −221.86 | yes |
| −1.0 | 13.649 | 0.19 | 0.433 | 0.41i | 8.539 | 52.97 | 17.20 | −84.30 | −223.99 | yes |
| 0.0 | 13.787 | 0.00 | 0.000 | 0.39i | 8.484 | 52.63 | 16.67 | −85.23 | −225.33 | yes |
| 1.0 | 13.924 | 0.18 | −0.416 | 0.40i | 8.427 | 52.28 | 16.05 | −86.32 | −226.93 | yes |
| 2.0 | 14.062 | 0.71 | −0.805 | 0.40i | 8.370 | 51.92 | 15.39 | −87.49 | −228.65 | yes |
| 3.5 | 14.269 | 2.10 | −1.346 | 0.42i | 8.288 | 51.41 | 14.43 | −89.21 | −231.18 | yes |
| 5.0 | 14.476 | 4.16 | −1.838 | 0.38i | 8.207 | 50.92 | 13.52 | −90.85 | −233.58 | yes |
| 7.0 | 14.752 | 7.84 | −2.425 | 0.39i | 8.106 | 50.28 | 12.33 | −93.00 | −236.73 | yes |
| 9.5 | 15.096 | 13.76 | −3.064 | 0.39i | 7.984 | 49.53 | 10.88 | −95.62 | −240.58 | yes |

Modes that are imaginary or under 0.1 THz are left out of the sums, and take their entropy with them. So the fit uses the longest run of volumes round the static one in which a real lowest mode keeps a third of its frequency, the share that is left out changes by under 0.05%, the cell relaxed, and the results lie on smooth curves.

The static energy is fitted by a third-order Birch–Murnaghan curve, which gives the calculated pressures within 0.01 GPa, and the phonons' free energy by a parabola, which misses it at 300 K by at most 0.108 meV per atom. Their sum F is least at the equilibrium volume. There B = V·∂²F/∂V², α = (∂s/∂V)/B with s the entropy, and Cp = Cv + T·V·B·α².

| T (K) | Volume (Å³/atom) | B (GPa) | α volume (10⁻⁶/K) | The same to first order | Cp (J/(K mol of atoms)) |
| --- | --- | --- | --- | --- | --- |
| 0 | 13.9228 | 41.4 | 0.0 | 0.0 | 0.000 |
| 50 | 13.9255 | 41.4 | 10.0 | 6.8 | 4.209 |
| 75 | 13.9300 | 41.3 | 16.2 | 12.3 | 7.266 |
| 100 | 13.9367 | 41.2 | 21.8 | 17.4 | 10.055 |
| 125 | 13.9452 | 41.1 | 26.7 | 22.0 | 12.500 |
| 150 | 13.9551 | 40.9 | 30.8 | 25.9 | 14.573 |
| 200 | 13.9793 | 40.6 | 37.2 | 31.8 | 17.692 |
| 250 | 14.0066 | 40.2 | 41.5 | 35.6 | 19.768 |
| 300 | 14.0371 | 39.8 | 44.5 | 38.2 | 21.168 |
| 350 | 14.0693 | 39.4 | 46.8 | 40.0 | 22.141 |
| 400 | 14.1025 | 39.0 | 48.4 | 41.3 | 22.842 |
| 450 | 14.1374 | 38.6 | 49.8 | 42.2 | 23.365 |
| 500 | 14.1728 | 38.2 | 50.9 | 42.9 | 23.769 |
| 600 | 14.2468 | 37.4 | 52.7 | 43.8 | 24.351 |
| 700 | 14.3229 | 36.5 | 54.2 | 44.3 | 24.758 |
| 800 | 14.4022 | 35.7 | 55.6 | 44.7 | 25.069 |
| 900 | 14.4833 | 34.9 | 56.8 | 45.0 | 25.323 |
| 1000 | 14.5667 | 34.1 | 58.0 | 45.2 | 25.542 |

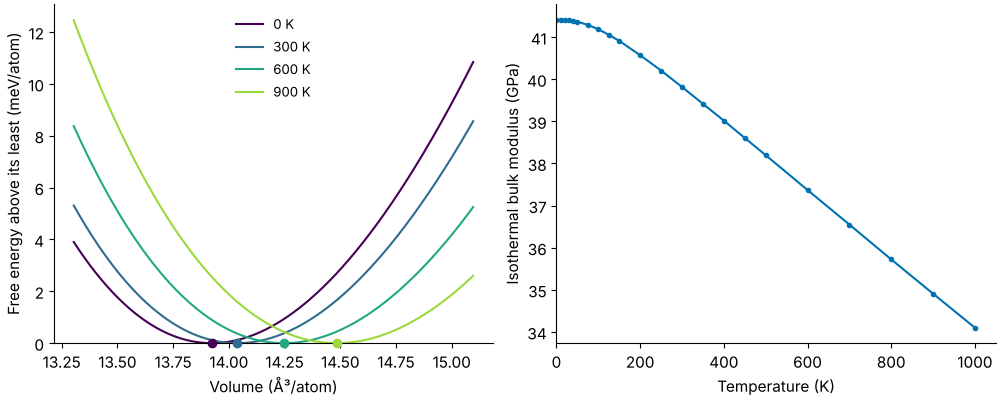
The fitted quasi-harmonic free energy of S58 against volume, each curve measured from its own lowest value, with a dot on each minimum that lies inside the range (left). The bulk modulus is the curvature at the minimum (right).

#### Error bars

The first-order calculation was repeated with a supercell of 1325 atoms, a mesh of 8×8×4 and strains of ±1.0%. Its lowest mode is 0.38 THz. At 300 K the two runs give the following.

| Run | α along a (10⁻⁶/K) | along b | along c | α volume | γ = αBV/Cv | Static B (GPa) | Cp (J/(K mol of atoms)) | Entropy (J/(K mol of atoms)) |
| --- | --- | --- | --- | --- | --- | --- | --- | --- |
| Main | 15.42 | 10.79 | 12.09 | 38.25 | 0.65 | 42.76 | 21.05 | 24.21 |
| Repeated | 14.92 | 12.76 | 12.37 | 40.14 | 0.68 | 42.69 | 21.07 | 24.22 |

The fit over volume was repeated without an outer volume.

| Fit | B (GPa) | α volume (10⁻⁶/K) |
| --- | --- | --- |
| All volumes | 39.82 | 44.54 |
| Without the smallest | 39.75 | 44.43 |
| Without the largest | 39.87 | 44.49 |

| Value | Source | Arithmetic | Change |
| --- | --- | --- | --- |
| Volume expansion, first order (10⁻⁶/K) | supercell, mesh and strain | 40.14 − 38.25 | 1.89 |
| Volume expansion, first order (10⁻⁶/K) | the two theories | 44.54 − 38.25 | 6.29 |
| Volume expansion, quasi-harmonic over volume (10⁻⁶/K) | the two theories | 38.25 − 44.54 | −6.29 |
| Volume expansion, quasi-harmonic over volume (10⁻⁶/K) | the fit's range | 44.43 − 44.54 | −0.11 |
| Grüneisen parameter, αBV/Cv | supercell, mesh and strain | 0.68 − 0.65 | 0.03 |
| Grüneisen parameter, αBV/Cv | the two theories | 6.29 × 0.0170, which is BV/Cv in 10⁶ K | 0.11 |
| Cp (J/(K mol of atoms)) | supercell, mesh and strain | 21.07 − 21.05 | 0.02 |
| Cp (J/(K mol of atoms)) | the expansion's bar | 2 × 6.57/38.25 × 0.16, which is Cp − Cv | 0.05 |
| Vibrational entropy (J/(K mol of atoms)) | supercell, mesh and strain | 24.22 − 24.21 | 0.01 |
| Static bulk modulus (GPa) | supercell, mesh and strain | 42.69 − 42.76 | −0.07 |
| Bulk modulus, quasi-harmonic over volume (GPa) | the fit's range | 39.75 − 39.82 | −0.07 |

A value's bar is the root of the sum of the squares of its changes, and at least one in the last place that is printed.

### The polymorph's values

| At 300 K | Value | Error bar | The bar covers |
| --- | --- | --- | --- |
| Volume expansion, first order (10⁻⁶/K) | 38.2 | ±6.6 | supercell, mesh and strain; the two theories |
| Volume expansion, quasi-harmonic over volume (10⁻⁶/K) | 44.5 | ±6.3 | the two theories; the fit's range |
| Grüneisen parameter, αBV/Cv | 0.65 | ±0.11 | supercell, mesh and strain; the two theories |
| Cp (J/(K mol of atoms)) | 21.05 | ±0.05 | supercell, mesh and strain; the expansion's bar |
| Vibrational entropy (J/(K mol of atoms)) | 24.21 | ±0.01 | supercell, mesh and strain |
| Static bulk modulus (GPa) | 42.8 | ±0.1 | supercell, mesh and strain |
| Bulk modulus, quasi-harmonic over volume (GPa) | 39.8 | ±0.1 | the fit's range |
| Cp (J/(g K)) | 0.588 | ±0.002 | supercell, mesh and strain; the expansion's bar |
| Debye temperature of the hot limit, from the mean square frequency (K) | 598 | not calculated | nothing |

The linear expansion of S58 at 300 K, to first order and in 10⁻⁶/K, is:

| Run | Along a | Along b | Along c | Least principal value | Middle | Greatest |
| --- | --- | --- | --- | --- | --- | --- |
| Main | 15.4 | 10.8 | 12.1 | 9.8 | 12.3 | 16.1 |
| Repeated with other settings | 14.9 | 12.8 | 12.4 | 9.9 | 14.2 | 16.0 |

As a test, six supercells were drawn from the harmonic phonons' own distribution of displacements, with zero-point motion. This is the rms force that the harmonic constants miss in them, as a share of the whole, at the first of 100, 300 and 600 K where it passes 40%. The test's supercell is smaller than the phonons', and has harmonic constants of its own. A large share need not shift an element's mean frequency much.

| T (K) | All atoms of S58 | O | F | Mg | Sn |
| --- | --- | --- | --- | --- | --- |
| 600 | 39% | 38% | 38% | 40% | 39% |

No bar covers anharmonicity beyond the quasi-harmonic level or the functional's error. Over all directions, the two runs' linear expansions of S58 differ by up to 4.8 × 10⁻⁶/K, or 76% of the range of the main run's principal values, so the anisotropy isn't resolved. With the force constants interpolated between the supercell's own wave vectors, S58 has imaginary modes down to 0.41i THz, which are left out of any sum that meets them. At q = (−1/21, −1/21, −1/7) in the conventional cell's reciprocal axes, interpolation gives 0.41i THz, and a supercell that holds that wave vector gives 0.36 THz. So that mode is an artefact of the interpolation. False softness tends to overstate the atoms' thermal motion, and makes other values that hang on the lowest modes less sure. For Mg in S58 40% of the rms force isn't harmonic at 600 K, so that element's motion is rough from there. No separate long-range electric term is added to the phonons, so the splitting of longitudinal from transverse optical modes is missing at Γ and rough near it. Values above room temperature assume that the phase survives.

## Thermal conductivity of the lattice of polymorph S58

The phonons here are calculated in the learned interatomic potential that was used for the structure search.

Phonons carry heat in two ways. Each mode travels as a particle until it is scattered, which gives κ = Σ c·v·v·τ/V from its heat capacity c, group velocity v and lifetime τ. Where branches lie closer together than their widths, heat also passes between them like a wave. That second part, the coherence, comes from the terms of the Green–Kubo formula that join two different branches at one wave vector, each weighted by a Lorentzian of their difference in frequency with the sum of their widths. It is negligible in simple crystals, but its share grows with temperature, and it can dominate in large or soft cells. Both need the modes' widths, and so the cubic part of the energy.

Polymorph S58's values are those of ordering S58 (P1, 25 atoms) alone. It stands for 100% of the weight at 300 K, which is its own and that of any other orderings that weren't calculated and are assigned to it. It is periodic, so disorder among the sites isn't included.

### Polymorph S58

The structure (25 atoms in the primitive cell) is at rest in the potential, and its harmonic constants come from a supercell of 3200 atoms.

#### How anharmonic it is

Six supercells were drawn at each temperature from the harmonic phonons' own distribution of displacements, with zero-point motion and without modes under 0.3 THz. The measure is the rms of the force that the harmonic constants miss, over the rms of the whole force. The test's supercell is smaller than the phonons', and has harmonic constants of its own. Perturbation theory is taken here to be rough where that passes 0.4.

| T (K) | All atoms | O | F | Mg | Sn |
| --- | --- | --- | --- | --- | --- |
| 100 | 0.222 | 0.177 | 0.221 | 0.233 | 0.232 |
| 300 | 0.293 | 0.260 | 0.288 | 0.300 | 0.310 |
| 600 | 0.390 | 0.377 | 0.384 | 0.404 | 0.391 |

#### Third-order force constants

Each atom of the primitive cell was moved by ±0.03 Å along each axis, together with each atom within 5.05 Å of it, in a supercell of 150 atoms. That took 35,964 supercells. From the force F on a third atom, Φ = −[F(+,+) − F(+,−) − F(−,+) + F(−,−)]/(4h²), where h is the step. The constants were kept for the 19,293 ordered sets of three atoms, the first in the primitive cell, that all lie within that range of one another. They should not depend on the order of the three, and averaging over the orders changed them by 1.42%. They should also sum to zero over any one atom, since moving the whole crystal costs nothing. The cut-off breaks that rule slightly, and restoring it changed them by 1.28%.

#### Widths

A mode decays into two others, or merges with one, at a rate given by the golden rule, and its width is that rate over 2π. The sum runs over a mesh of 216 wave vectors, of which 109 are distinct, with tetrahedra for the conservation of energy. Natural isotopes add a width that doesn't depend on temperature. Widths here are full widths in THz, and a lifetime is τ = 1/(2π × width). These are the optical modes at Γ. The rule fails for a mode that is wider than its frequency, and overstates the isotopes' width in a flat branch. No separate long-range electric term is added to the phonons, so the splitting of longitudinal from transverse optical modes is missing at Γ and rough near it.

| Mode | THz | Width at 100 K | 300 K | 600 K | From isotopes | Lifetime at 300 K (ps) |
| --- | --- | --- | --- | --- | --- | --- |
| 4 | 1.03 | 0.0129 | 0.0483 | 0.0998 | 0.0000 | 3.29 |
| 5 | 1.70 | 0.0071 | 0.0303 | 0.0644 | 0.0002 | 5.22 |
| 6 | 1.76 | 0.0240 | 0.0909 | 0.1876 | 0.0001 | 1.75 |
| 7 | 2.04 | 0.0071 | 0.0329 | 0.0704 | 0.0005 | 4.77 |
| 8 | 2.34 | 0.0184 | 0.0811 | 0.1727 | 0.0002 | 1.96 |
| 9 | 2.58 | 0.0097 | 0.0508 | 0.1108 | 0.0020 | 3.02 |
| 10 | 2.87 | 0.0300 | 0.1250 | 0.2623 | 0.0009 | 1.26 |
| 11 | 2.95 | 0.0142 | 0.0686 | 0.1480 | 0.0005 | 2.30 |
| 12 | 3.16 | 0.0197 | 0.0877 | 0.1858 | 0.0006 | 1.80 |
| 13 | 3.23 | 0.0132 | 0.0608 | 0.1301 | 0.0007 | 2.59 |
| 14 | 3.31 | 0.0190 | 0.0885 | 0.1896 | 0.0004 | 1.79 |
| 15 | 3.47 | 0.0218 | 0.1030 | 0.2211 | 0.0025 | 1.51 |
| 16 | 3.68 | 0.0181 | 0.0831 | 0.1780 | 0.0009 | 1.90 |
| 17 | 3.83 | 0.0272 | 0.1208 | 0.2575 | 0.0005 | 1.31 |
| 18 | 4.22 | 0.0274 | 0.1179 | 0.2498 | 0.0006 | 1.34 |
| 19 | 4.36 | 0.0309 | 0.1293 | 0.2737 | 0.0005 | 1.23 |
| 20 | 4.42 | 0.0187 | 0.0824 | 0.1757 | 0.0006 | 1.92 |
| 21 | 4.75 | 0.0361 | 0.1449 | 0.3049 | 0.0006 | 1.09 |
| 22 | 5.20 | 0.0309 | 0.1193 | 0.2505 | 0.0002 | 1.33 |
| 23 | 5.24 | 0.0409 | 0.1449 | 0.3000 | 0.0004 | 1.10 |
| 24 | 5.40 | 0.0376 | 0.1479 | 0.3113 | 0.0006 | 1.07 |
| 25 | 5.47 | 0.0591 | 0.2006 | 0.4138 | 0.0010 | 0.789 |
| 26 | 5.94 | 0.0526 | 0.2152 | 0.4552 | 0.0016 | 0.734 |
| 27 | 6.08 | 0.0417 | 0.1645 | 0.3464 | 0.0005 | 0.965 |
| 28 | 6.11 | 0.0471 | 0.2113 | 0.4528 | 0.0003 | 0.752 |
| 29 | 6.18 | 0.0550 | 0.2419 | 0.5163 | 0.0004 | 0.657 |
| 30 | 6.45 | 0.0643 | 0.2319 | 0.4831 | 0.0012 | 0.683 |
| 31 | 6.63 | 0.0504 | 0.1884 | 0.3945 | 0.0007 | 0.842 |
| 32 | 6.94 | 0.0641 | 0.2577 | 0.5469 | 0.0009 | 0.616 |
| 33 | 7.16 | 0.0574 | 0.2149 | 0.4520 | 0.0009 | 0.738 |
| 34 | 7.35 | 0.0611 | 0.2261 | 0.4736 | 0.0009 | 0.701 |
| 35 | 7.38 | 0.0595 | 0.2367 | 0.5008 | 0.0033 | 0.663 |
| 36 | 7.68 | 0.0697 | 0.2671 | 0.5638 | 0.0009 | 0.594 |
| 37 | 7.78 | 0.0827 | 0.3177 | 0.6680 | 0.0021 | 0.498 |
| 38 | 7.97 | 0.0771 | 0.2741 | 0.5688 | 0.0014 | 0.578 |
| 39 | 8.10 | 0.0944 | 0.3459 | 0.7202 | 0.0014 | 0.458 |
| 40 | 8.29 | 0.0699 | 0.2755 | 0.5818 | 0.0006 | 0.576 |
| 41 | 8.38 | 0.0739 | 0.2567 | 0.5317 | 0.0014 | 0.617 |
| 42 | 8.68 | 0.0824 | 0.3007 | 0.6284 | 0.0006 | 0.528 |
| 43 | 9.05 | 0.1454 | 0.4720 | 0.9729 | 0.0020 | 0.336 |
| 44 | 9.25 | 0.0846 | 0.2838 | 0.5869 | 0.0029 | 0.555 |
| 45 | 9.32 | 0.1195 | 0.3669 | 0.7464 | 0.0025 | 0.431 |
| 46 | 9.62 | 0.1764 | 0.5454 | 1.1127 | 0.0055 | 0.289 |
| 47 | 9.82 | 0.0883 | 0.2801 | 0.5745 | 0.0048 | 0.559 |
| 48 | 10.23 | 0.1430 | 0.4402 | 0.8947 | 0.0070 | 0.356 |
| 49 | 10.24 | 0.1009 | 0.3174 | 0.6486 | 0.0004 | 0.501 |
| 50 | 10.56 | 0.1056 | 0.3194 | 0.6508 | 0.0022 | 0.495 |
| 51 | 10.62 | 0.1369 | 0.4128 | 0.8410 | 0.0029 | 0.383 |
| 52 | 10.93 | 0.1574 | 0.4153 | 0.8285 | 0.0324 | 0.355 |
| 53 | 11.24 | 0.1442 | 0.3925 | 0.7852 | 0.0114 | 0.394 |
| 54 | 11.34 | 0.1343 | 0.3617 | 0.7222 | 0.0088 | 0.429 |
| 55 | 11.54 | 0.2182 | 0.5343 | 1.0489 | 0.0036 | 0.296 |
| 56 | 12.00 | 0.1957 | 0.4886 | 0.9622 | 0.0300 | 0.307 |
| 57 | 12.31 | 0.1946 | 0.4695 | 0.9204 | 0.0084 | 0.333 |
| 58 | 12.52 | 0.1583 | 0.3704 | 0.7219 | 0.0145 | 0.414 |
| 59 | 12.65 | 0.1746 | 0.4329 | 0.8515 | 0.0018 | 0.366 |
| 60 | 12.85 | 0.2246 | 0.5282 | 1.0289 | 0.0076 | 0.297 |
| 61 | 13.24 | 0.1541 | 0.3927 | 0.7747 | 0.0118 | 0.393 |
| 62 | 13.50 | 0.2028 | 0.4590 | 0.8882 | 0.0051 | 0.343 |
| 63 | 13.72 | 0.2541 | 0.6277 | 1.2351 | 0.0046 | 0.252 |
| 64 | 14.23 | 0.2004 | 0.4334 | 0.8308 | 0.0042 | 0.364 |
| 65 | 14.39 | 0.2020 | 0.4421 | 0.8489 | 0.0152 | 0.348 |
| 66 | 14.43 | 0.2600 | 0.5555 | 1.0618 | 0.0082 | 0.282 |
| 67 | 14.81 | 0.2617 | 0.5944 | 1.1520 | 0.0189 | 0.260 |
| 68 | 14.97 | 0.2903 | 0.5710 | 1.0746 | 0.0059 | 0.276 |
| 69 | 15.22 | 0.2033 | 0.4203 | 0.7975 | 0.0354 | 0.349 |
| 70 | 15.33 | 0.1881 | 0.3818 | 0.7229 | 0.0306 | 0.386 |
| 71 | 15.73 | 0.1807 | 0.3855 | 0.7346 | 0.0064 | 0.406 |
| 72 | 16.14 | 0.2770 | 0.5551 | 1.0442 | 0.0040 | 0.285 |
| 73 | 16.72 | 0.3586 | 0.6738 | 1.2513 | 0.0020 | 0.236 |
| 74 | 17.08 | 0.6518 | 1.2086 | 2.2347 | 0.0044 | 0.131 |
| 75 | 17.76 | 0.2244 | 0.4338 | 0.8070 | 0.0131 | 0.356 |

Over the whole mesh at 300 K, with the branches numbered by frequency and the means weighted by heat capacity:

| Branch | Mean THz | Heat capacity (kJ/(m³ K)) | Mean speed (km/s) | Mean width (THz) | Particle conductivity (mW/(m K)) |
| --- | --- | --- | --- | --- | --- |
| 1 | 1.36 | 39.7 | 1.356 | 0.0219 | 453.4 |
| 2 | 1.53 | 39.7 | 1.285 | 0.0249 | 374.4 |
| 3 | 1.77 | 39.6 | 1.073 | 0.0312 | 255.7 |
| 4 | 1.94 | 39.7 | 1.035 | 0.0350 | 113.8 |
| 5 | 2.14 | 39.7 | 0.837 | 0.0441 | 65.1 |
| 6 | 2.32 | 39.6 | 0.718 | 0.0512 | 29.3 |
| 7 | 2.48 | 39.5 | 0.619 | 0.0573 | 18.3 |
| 8 | 2.65 | 39.5 | 0.569 | 0.0653 | 13.7 |
| 9 | 2.79 | 39.4 | 0.563 | 0.0709 | 13.9 |
| 10 | 2.99 | 39.3 | 0.449 | 0.0666 | 8.4 |
| 11 | 3.13 | 39.2 | 0.457 | 0.0804 | 8.1 |
| 12 | 3.32 | 39.1 | 0.473 | 0.0802 | 6.8 |
| 13 | 3.45 | 39.1 | 0.467 | 0.0810 | 6.9 |
| 14 | 3.58 | 39.0 | 0.511 | 0.0893 | 7.9 |
| 15 | 3.74 | 38.9 | 0.546 | 0.0904 | 8.7 |
| 16 | 3.90 | 38.8 | 0.552 | 0.1098 | 7.6 |
| 17 | 4.06 | 38.7 | 0.564 | 0.1102 | 7.5 |
| 18 | 4.24 | 38.6 | 0.536 | 0.1085 | 7.1 |
| 19 | 4.45 | 38.4 | 0.439 | 0.1267 | 4.0 |
| 20 | 4.61 | 38.3 | 0.454 | 0.1238 | 4.1 |
| 21 | 4.83 | 38.1 | 0.455 | 0.1238 | 4.6 |
| 22 | 5.02 | 38.0 | 0.467 | 0.1307 | 4.1 |
| 23 | 5.15 | 37.9 | 0.500 | 0.1402 | 4.2 |
| 24 | 5.34 | 37.7 | 0.501 | 0.1662 | 3.6 |
| 25 | 5.50 | 37.6 | 0.465 | 0.1713 | 3.2 |
| 26 | 5.74 | 37.4 | 0.503 | 0.1782 | 3.1 |
| 27 | 5.92 | 37.2 | 0.539 | 0.1801 | 3.6 |
| 28 | 6.10 | 37.0 | 0.424 | 0.2085 | 2.1 |
| 29 | 6.23 | 36.9 | 0.473 | 0.2273 | 2.4 |
| 30 | 6.42 | 36.7 | 0.447 | 0.2237 | 2.1 |
| 31 | 6.59 | 36.5 | 0.459 | 0.2140 | 2.3 |
| 32 | 6.80 | 36.3 | 0.521 | 0.2475 | 2.6 |
| 33 | 6.95 | 36.2 | 0.476 | 0.2431 | 2.3 |
| 34 | 7.11 | 36.0 | 0.509 | 0.2432 | 2.5 |
| 35 | 7.27 | 35.8 | 0.500 | 0.2366 | 2.3 |
| 36 | 7.50 | 35.6 | 0.585 | 0.2489 | 3.8 |
| 37 | 7.78 | 35.3 | 0.431 | 0.2559 | 1.7 |
| 38 | 7.98 | 35.0 | 0.588 | 0.2866 | 3.0 |
| 39 | 8.13 | 34.9 | 0.533 | 0.3250 | 2.2 |
| 40 | 8.29 | 34.7 | 0.507 | 0.3244 | 1.9 |
| 41 | 8.48 | 34.4 | 0.640 | 0.2854 | 3.6 |
| 42 | 8.70 | 34.2 | 0.653 | 0.2999 | 3.8 |
| 43 | 8.99 | 33.8 | 0.529 | 0.2714 | 2.4 |
| 44 | 9.26 | 33.5 | 0.653 | 0.3337 | 3.6 |
| 45 | 9.54 | 33.1 | 0.571 | 0.3374 | 2.4 |
| 46 | 9.80 | 32.8 | 0.531 | 0.3737 | 2.0 |
| 47 | 10.01 | 32.5 | 0.737 | 0.3748 | 3.4 |
| 48 | 10.25 | 32.2 | 0.798 | 0.4019 | 3.3 |
| 49 | 10.47 | 31.9 | 0.633 | 0.4474 | 2.5 |
| 50 | 10.72 | 31.5 | 0.523 | 0.3981 | 1.6 |
| 51 | 10.88 | 31.3 | 0.575 | 0.4460 | 1.7 |
| 52 | 11.14 | 30.9 | 0.570 | 0.4460 | 1.8 |
| 53 | 11.42 | 30.6 | 0.718 | 0.4535 | 2.4 |
| 54 | 11.63 | 30.3 | 0.630 | 0.4502 | 2.2 |
| 55 | 11.86 | 29.9 | 0.635 | 0.4558 | 2.1 |
| 56 | 12.09 | 29.6 | 0.601 | 0.4424 | 1.8 |
| 57 | 12.30 | 29.3 | 0.661 | 0.4422 | 2.0 |
| 58 | 12.54 | 29.0 | 0.625 | 0.4931 | 1.6 |
| 59 | 12.79 | 28.6 | 0.530 | 0.4865 | 1.1 |
| 60 | 13.03 | 28.2 | 0.558 | 0.4806 | 1.2 |
| 61 | 13.28 | 27.9 | 0.508 | 0.4576 | 1.1 |
| 62 | 13.59 | 27.4 | 0.530 | 0.5316 | 1.1 |
| 63 | 13.88 | 27.0 | 0.546 | 0.5655 | 1.0 |
| 64 | 14.12 | 26.6 | 0.477 | 0.6217 | 0.7 |
| 65 | 14.45 | 26.1 | 0.524 | 0.5444 | 0.9 |
| 66 | 14.65 | 25.8 | 0.595 | 0.5873 | 1.0 |
| 67 | 14.83 | 25.6 | 0.554 | 0.5727 | 0.9 |
| 68 | 15.09 | 25.2 | 0.535 | 0.5452 | 0.9 |
| 69 | 15.27 | 24.9 | 0.522 | 0.5491 | 0.7 |
| 70 | 15.60 | 24.4 | 0.704 | 0.5345 | 1.7 |
| 71 | 16.03 | 23.8 | 0.628 | 0.4973 | 1.4 |
| 72 | 16.36 | 23.3 | 0.815 | 0.5175 | 2.4 |
| 73 | 16.91 | 22.5 | 1.196 | 0.6332 | 3.5 |
| 74 | 17.29 | 21.9 | 1.537 | 0.6220 | 5.8 |
| 75 | 17.93 | 21.0 | 1.465 | 0.5251 | 6.5 |

The heat capacity comes to 2.52 MJ/(m³ K), and the last column to 1.55 W/(m K). The mean mode moves at 0.62 km/s and has a width of 0.27 THz, against a mean spacing between branches of 18.85/75 = 0.25 THz. Weighted by the particle conductivity, the median speed is 2.17 km/s, the median lifetime 10 ps and the median mean free path 21 nm.

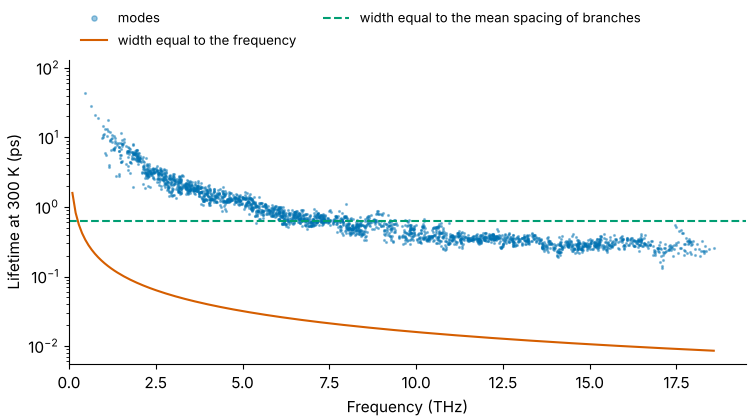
The lifetimes at 300 K of 2,500 modes of S58, picked at random from the mesh's distinct wave vectors. Modes below the dashed line overlap their neighbours, as do some above it where branches crowd. Below the solid line a mode would hardly oscillate, and none of those drawn lies there.

#### The conductivity

Conductivities are in W/(m K). x, y and z are the Cartesian axes in which the conventional cell's unit vectors are a = (1.000, 0.000, 0.000), b = (0.018, 1.000, 0.000), c = (0.015, 0.019, 1.000).

| T (K) | xx | yy | zz | yz | xz | xy | Mean as particles | Mean between branches | Mean in total | Width ÷ frequency, capped at 100%, mean by heat capacity |
| --- | --- | --- | --- | --- | --- | --- | --- | --- | --- | --- |
| 50 | 22.340 | 21.576 | 9.103 | 0.152 | −0.743 | −1.811 | 17.660 | 0.012 | 17.673 | 0.2% |
| 100 | 7.351 | 7.898 | 3.128 | 0.033 | −0.265 | −0.607 | 6.030 | 0.096 | 6.126 | 0.7% |
| 150 | 4.345 | 4.844 | 1.932 | 0.011 | −0.153 | −0.360 | 3.491 | 0.216 | 3.707 | 1.3% |
| 200 | 3.183 | 3.637 | 1.497 | 0.000 | −0.103 | −0.262 | 2.451 | 0.322 | 2.772 | 1.9% |
| 300 | 2.234 | 2.634 | 1.174 | −0.010 | −0.058 | −0.178 | 1.548 | 0.466 | 2.014 | 3.1% |
| 400 | 1.826 | 2.190 | 1.051 | −0.014 | −0.037 | −0.140 | 1.139 | 0.550 | 1.689 | 4.2% |
| 500 | 1.596 | 1.934 | 0.987 | −0.016 | −0.025 | −0.117 | 0.903 | 0.603 | 1.506 | 5.3% |
| 600 | 1.449 | 1.766 | 0.949 | −0.017 | −0.018 | −0.101 | 0.749 | 0.639 | 1.388 | 6.4% |
| 750 | 1.304 | 1.597 | 0.915 | −0.017 | −0.012 | −0.085 | 0.597 | 0.675 | 1.272 | 8.1% |
| 900 | 1.209 | 1.483 | 0.895 | −0.017 | −0.007 | −0.074 | 0.497 | 0.699 | 1.196 | 9.7% |

At 300 K the principal values are 1.17, 2.17 and 2.70, and the terms between branches give 23% of the mean. From 300 to 600 K the mean goes as T to the power −0.54, where particles with a classical heat capacity would give −1. The value at 50 K hangs on few modes, and is the least sure.

With the heat capacity C, the mean conductivity gives the diffusivity κ/C, which sets how fast a change of temperature spreads, and the effusivity √(κC), which sets how much heat a surface takes up.

| T (K) | κ (W/(m K)) | C (MJ/(m³ K)) | Diffusivity (mm²/s) | Effusivity (W √s/(m² K)) |
| --- | --- | --- | --- | --- |
| 100 | 6.13 | 1.20 | 5.11 | 2710 |
| 300 | 2.01 | 2.52 | 0.801 | 2250 |
| 600 | 1.39 | 2.86 | 0.485 | 1990 |

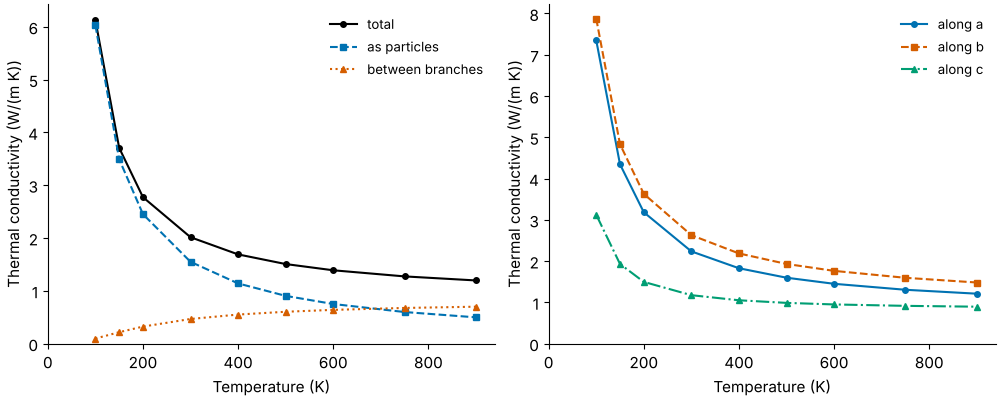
The lattice's thermal conductivity of S58, from the first run (on a mesh, with Lorentzian lines), as the mean over directions with its two parts (left), and in total along the conventional cell's axes (right).

#### Which phonons carry it

| Frequency (THz) | Particle conductivity at 300 K (mW/(m K)) |
| --- | --- |
| 0.00 to 0.93 | 536.7 |
| 0.93 to 1.87 | 632.7 |
| 1.87 to 2.80 | 164.4 |
| 2.80 to 3.74 | 45.1 |
| 3.74 to 4.67 | 35.0 |
| 4.67 to 5.61 | 20.2 |
| 5.61 to 6.54 | 14.4 |
| 6.54 to 7.48 | 12.4 |
| 7.48 to 8.41 | 11.8 |
| 8.41 to 9.34 | 12.0 |
| 9.34 to 10.28 | 11.1 |
| 10.28 to 11.21 | 7.9 |
| 11.21 to 12.15 | 8.6 |
| 12.15 to 13.08 | 6.0 |
| 13.08 to 14.02 | 3.7 |
| 14.02 to 14.95 | 3.5 |
| 14.95 to 15.88 | 3.7 |
| 15.88 to 16.82 | 5.4 |
| 16.82 to 17.75 | 7.4 |
| 17.75 to 18.69 | 6.3 |

| Mean free path up to (nm) | Share of the particle conductivity |
| --- | --- |
| 0.24 | 1.1% |
| 0.48 | 4.5% |
| 0.96 | 9.5% |
| 1.9 | 14.3% |
| 3.9 | 19.2% |
| 7.7 | 27.6% |
| 15 | 42.1% |
| 31 | 57.0% |
| 62 | 69.4% |
| 124 | 95.3% |

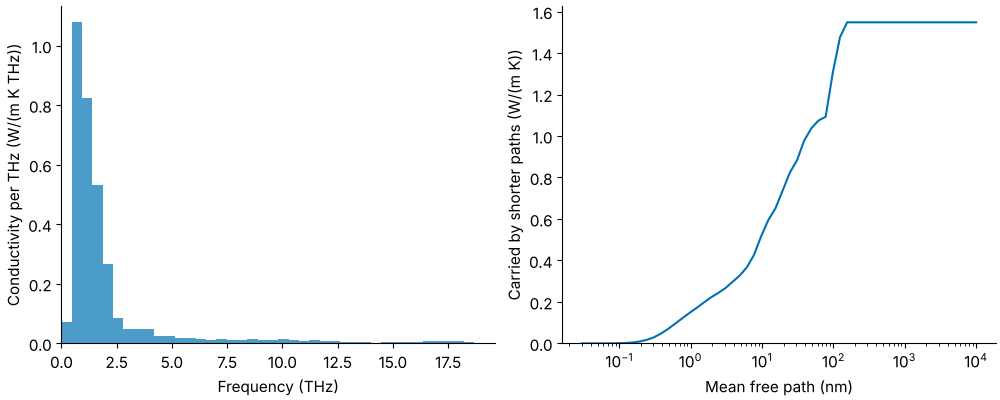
Which phonons of S58 carry the particle part of the conductivity at 300 K, by frequency (left) and accumulated over mean free path (right). Half of it comes from under 1.2 THz, and half from paths shorter than 21 nm.

Walls a distance L apart add a rate of about v/L to each mode. This is the mean conductivity with them, taking the terms between branches as unchanged, beside that of an isotopically pure crystal.

| T (K) | Large crystal | L = 10 nm | L = 30 nm | L = 100 nm | L = 1,000 nm | No isotopes |
| --- | --- | --- | --- | --- | --- | --- |
| 100 | 6.13 | 1.06 | 1.85 | 3.02 | 5.23 | 6.27 |
| 300 | 2.01 | 1.08 | 1.35 | 1.65 | 1.95 | 2.02 |
| 600 | 1.39 | 1.03 | 1.17 | 1.29 | 1.37 | 1.39 |

#### Convergence

At 300 K, as means over directions in W/(m K):

| Run | Wave vectors | Range of the constants (Å) | As particles | Between branches | Total |
| --- | --- | --- | --- | --- | --- |
| Main | 216 | 5.05 | 1.548 | 0.466 | 2.014 |
| Coarser mesh | 108 | 5.05 | 1.323 | 0.465 | 1.788 |
| Coarser mesh and shorter range | 108 | 4.14 | 1.049 | 0.477 | 1.525 |

The runs' differences give an error bar on the mean at 300 K. Where the finer mesh gives more, what a mesh misses is taken to go as its spacing.

| Source | Arithmetic | Change (W/(m K)) |
| --- | --- | --- |
| Mesh, carried on to an endless one | (2.014 − 1.788)/(∛(216/108) − 1) | 0.869 |
| Range of the constants | 1.525 − 1.788 | −0.263 |

The root of the sum of their squares is 0.908 W/(m K).

A finite mesh misses the longest sound waves, and relaxation times treat collisions that keep the crystal momentum as if they resisted the flow. Both tend to make the value too low, and leaving out four-phonon scattering and defects makes it too high.

### The polymorph's values

At 300 K the mean is 2.0 ± 0.9 W/(m K). That bar is the mean's alone, and covers the mesh and the range of the third-order constants, but those constants weren't tested against DFT for S58. It doesn't cover the harmonic supercell's size, four-phonon scattering, the shift of frequencies with temperature or defects, which may matter more.

At 300 K S58 conducts 2.23, 2.63 and 1.17 W/(m K) along its conventional axes a, b and c. Half of its particle part comes from mean free paths under 21 nm, and grains of 30 nm would bring the mean down to 1.35 W/(m K).

In S58 a coarser mesh changes the value at 300 K by −11%, so it isn't converged to better than that. With the force constants interpolated between the supercell's own wave vectors, S58 has imaginary modes down to 0.41i THz, which are left out of any sum that meets them. At q = (−1/21, −1/21, −1/7) in the conventional cell's reciprocal axes, interpolation gives 0.41i THz, and a supercell that holds that wave vector gives 0.36 THz. So that mode is an artefact of the interpolation. False softness tends to overstate the atoms' thermal motion, and makes other values that hang on the lowest modes less sure. For Mg in S58 40% of the rms force isn't harmonic at 600 K, so that element's motion is rough from there. No separate long-range electric term is added to the phonons, so the splitting of longitudinal from transverse optical modes is missing at Γ and rough near it. The values are for a perfect crystal, and assume that the phase survives at each temperature.



## Inelastic neutron scattering of polymorph S58

The phonons here are calculated in the learned interatomic potential that was used for the structure search.

A neutron that creates a phonon loses that phonon's energy, so the scattering at each momentum transfer Q maps the spectrum. For one mode of angular frequency ω and eigenvector e, the strength is |Σ b·exp(−Q·U·Q/2)·(Q·e)/√m|²·(n + 1)·ħ/(2ω). Σ runs over the primitive cell's N atoms, b is the natural element's coherent scattering length in pymatgen's table, U the atom's mean square displacement, m its mass and n the mode's occupation. The dynamical matrix is taken at Q with the atoms' positions in its phases, so e already holds the phase factor through which the atoms interfere. S(Q, E) is the sum of the strengths in an energy bin, averaged over the directions of Q, and divided by N and by the bin's width. Modes under 0.1 THz are left out.

Polymorph S58's values are those of ordering S58 (P1, 25 atoms) alone. It stands for 100% of the weight at 300 K, which is its own and that of any other orderings that weren't calculated and are assigned to it. It is periodic, so disorder among the sites isn't included.

### Polymorph S58

The phonons are the learned potential's, from a supercell of 3200 atoms. In each of 40 shells of Q, 0.25 1/Å thick, 100 vectors were drawn at random. The table gives S(Q, E) in thousandths of fm² per meV and atom, averaged over ranges of Q in 1/Å. Empty rows are skipped. Below the optical modes the scattering comes from few of the vectors, and is the least sure. Warming fills the low modes, but its thermal factor also weakens every one-phonon line, so the warm spectrum can lie under the cold one at high energies.

| Energy (meV) | 20 K, Q 0 to 2 | 20 K, Q 2 to 4 | 20 K, Q 4 to 6 | 20 K, Q 6 to 8 | 20 K, Q 8 to 10 | 300 K, Q 2 to 10 |
| --- | --- | --- | --- | --- | --- | --- |
| 0.0 to 2.0 | 0.7 | 4.0 | 12.2 | 30.1 | 12.8 | 102.7 |
| 2.0 to 4.1 | 0.6 | 10.1 | 25.2 | 44.0 | 76.5 | 180.9 |
| 4.1 to 6.1 | 1.3 | 20.8 | 40.8 | 96.0 | 132.0 | 231.4 |
| 6.1 to 8.1 | 2.4 | 28.7 | 62.9 | 135.2 | 188.2 | 255.9 |
| 8.1 to 10.1 | 2.7 | 31.5 | 73.4 | 141.4 | 206.3 | 221.7 |
| 10.1 to 12.2 | 2.4 | 30.5 | 74.4 | 140.3 | 189.5 | 175.5 |
| 12.2 to 14.2 | 2.5 | 30.2 | 76.6 | 148.7 | 196.4 | 162.1 |
| 14.2 to 16.2 | 2.5 | 29.8 | 75.8 | 134.6 | 181.7 | 140.0 |
| 16.2 to 18.2 | 2.3 | 24.9 | 63.3 | 115.2 | 146.1 | 105.4 |
| 18.2 to 20.3 | 2.3 | 25.2 | 62.3 | 115.7 | 159.1 | 104.2 |
| 20.3 to 22.3 | 2.5 | 24.8 | 57.9 | 106.0 | 144.1 | 89.4 |
| 22.3 to 24.3 | 1.9 | 18.5 | 46.5 | 86.0 | 119.5 | 68.4 |
| 24.3 to 26.4 | 2.4 | 21.4 | 52.2 | 101.6 | 131.5 | 74.3 |
| 26.4 to 28.4 | 2.1 | 18.8 | 44.2 | 82.4 | 118.4 | 61.8 |
| 28.4 to 30.4 | 2.2 | 17.9 | 43.5 | 79.8 | 119.2 | 58.6 |
| 30.4 to 32.4 | 1.4 | 12.1 | 29.9 | 52.9 | 75.1 | 38.6 |
| 32.4 to 34.5 | 2.2 | 16.4 | 39.7 | 75.2 | 101.6 | 51.5 |
| 34.5 to 36.5 | 1.9 | 12.0 | 29.9 | 53.4 | 76.5 | 37.0 |
| 36.5 to 38.5 | 1.4 | 10.1 | 23.8 | 47.0 | 62.0 | 30.5 |
| 38.5 to 40.5 | 1.2 | 9.1 | 23.1 | 43.3 | 57.4 | 28.1 |
| 40.5 to 42.6 | 1.2 | 9.8 | 23.6 | 43.6 | 61.1 | 29.1 |
| 42.6 to 44.6 | 1.6 | 9.7 | 25.4 | 45.5 | 66.8 | 30.8 |
| 44.6 to 46.6 | 1.4 | 9.5 | 22.5 | 40.3 | 62.4 | 27.3 |
| 46.6 to 48.7 | 1.3 | 7.5 | 20.2 | 36.3 | 51.6 | 23.2 |
| 48.7 to 50.7 | 1.5 | 8.4 | 23.1 | 39.3 | 61.3 | 26.3 |
| 50.7 to 52.7 | 1.2 | 7.2 | 19.8 | 33.8 | 50.2 | 21.9 |
| 52.7 to 54.7 | 1.2 | 7.1 | 19.4 | 33.2 | 51.2 | 21.5 |
| 54.7 to 56.8 | 1.2 | 5.9 | 17.0 | 29.0 | 43.2 | 18.3 |
| 56.8 to 58.8 | 1.3 | 6.3 | 17.0 | 25.1 | 45.5 | 18.1 |
| 58.8 to 60.8 | 1.6 | 6.1 | 16.9 | 26.9 | 42.9 | 17.8 |
| 60.8 to 62.8 | 1.7 | 6.9 | 19.9 | 29.9 | 52.8 | 20.0 |
| 62.8 to 64.9 | 1.3 | 5.0 | 14.3 | 23.0 | 37.1 | 14.4 |
| 64.9 to 66.9 | 0.9 | 3.3 | 9.7 | 15.2 | 27.2 | 10.0 |
| 66.9 to 68.9 | 0.9 | 3.7 | 10.0 | 16.3 | 27.0 | 10.2 |
| 68.9 to 71.0 | 0.6 | 2.2 | 6.4 | 9.8 | 16.2 | 6.3 |
| 71.0 to 73.0 | 0.6 | 2.8 | 7.3 | 11.3 | 19.8 | 7.3 |
| 73.0 to 75.0 | 0.4 | 1.6 | 5.1 | 7.5 | 12.4 | 4.7 |
| 75.0 to 77.0 | 0.1 | 0.5 | 1.6 | 2.4 | 4.7 | 1.6 |
| 77.0 to 79.1 | 0.0 | 0.1 | 0.1 | 0.1 | 0.2 | 0.1 |

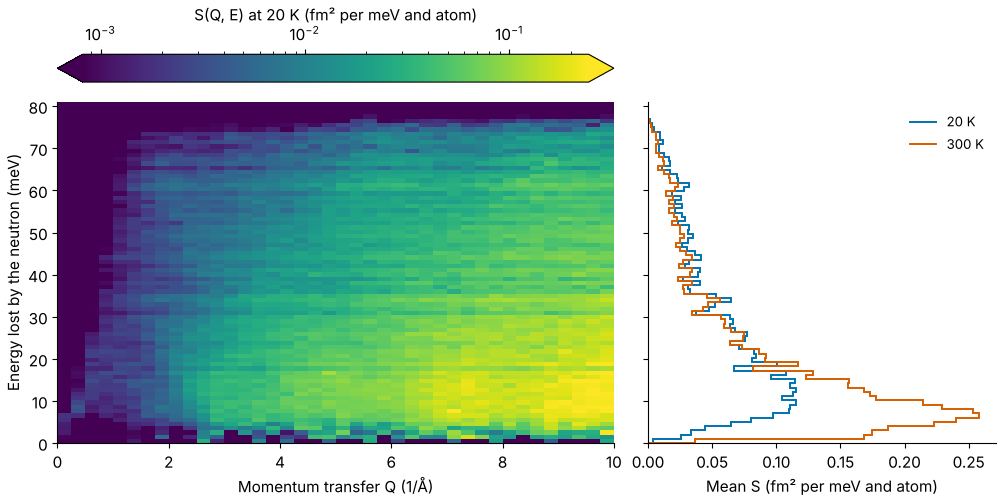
The coherent one-phonon scattering by a powder of S58 at 20 K (left, on a logarithmic scale), and its mean over Q from 2 to 10 1/Å at two temperatures (right). The speckle comes from sampling 100 vectors in each shell of Q.

These are the peaks of the mean spectrum at 20 K. A peak is a bin, 1.01 meV wide, that stands over three combined standard errors above the dip between it and any higher one. The search starts after the first bin that lies wholly above 0.1 THz, and at most the ten highest are listed.

| Energy (meV) | THz | S (fm² per meV and atom) | Standard error of S over ten batches of directions |
| --- | --- | --- | --- |
| 9.6 | 2.33 | 0.1155 | ±0.0024 |
| 12.7 | 3.06 | 0.1150 | ±0.0026 |
| 16.7 | 4.04 | 0.1073 | ±0.0015 |
| 18.8 | 4.53 | 0.1001 | ±0.0028 |
| 25.8 | 6.25 | 0.0774 | ±0.0010 |
| 34.0 | 8.21 | 0.0643 | ±0.0013 |
| 38.0 | 9.19 | 0.0402 | ±0.0009 |
| 41.1 | 9.93 | 0.0405 | ±0.0008 |
| 44.1 | 10.66 | 0.0415 | ±0.0008 |
| 49.2 | 11.89 | 0.0349 | ±0.0007 |

### Limits

As a test, six supercells were drawn from the harmonic phonons' own distribution of displacements, with zero-point motion. This is the rms force that the harmonic constants miss in them, as a share of the whole, at the first of 100, 300 and 600 K where it passes 40%. The test's supercell is smaller than the phonons', and has harmonic constants of its own. A large share need not shift an element's mean frequency much.

| T (K) | All atoms of S58 | O | F | Mg | Sn |
| --- | --- | --- | --- | --- | --- |
| 600 | 39% | 38% | 38% | 40% | 39% |

The bars cover the sampling alone. Incoherent scattering, absorption, scattering by several phonons and the modes' widths are left out, as is which Q and E an instrument can reach. With the force constants interpolated between the supercell's own wave vectors, S58 has imaginary modes down to 0.41i THz, which are left out of any sum that meets them. At q = (−1/21, −1/21, −1/7) in the conventional cell's reciprocal axes, interpolation gives 0.41i THz, and a supercell that holds that wave vector gives 0.36 THz. So that mode is an artefact of the interpolation. False softness tends to overstate the atoms' thermal motion, and makes other values that hang on the lowest modes less sure. For Mg in S58 40% of the rms force isn't harmonic at 600 K, so that element's motion is rough from there. No separate long-range electric term is added to the phonons, so the splitting of longitudinal from transverse optical modes is missing at Γ and rough near it.

## Powder patterns and thermal motion of polymorph S58

DFT here is VASP in r²SCAN+rVV10.

The phonons here are calculated in the learned interatomic potential that was used for the structure search.

A powder pattern is how a laboratory would recognise the phase. The lines' places follow from the cell by Bragg's law, λ = 2d sin θ, and their strengths from the structure factor F = Σ f·exp(−2π² g·U·g)·exp(2πi g·r), summed over the atoms. Here g is the reciprocal vector of length 1/d, r an atom's place, U its tensor of mean square displacements, and f its scattering strength. For X-rays f starts at the atomic number and falls with sin θ/λ, and for neutrons it's a fixed length, which doesn't grow with the atomic number. Both come from standard tables for neutral, natural atoms. The wavelength is set to λ = 1.5406 Å (copper Kα₁) throughout.

Polymorph S58's values are those of ordering S58 (P1, 25 atoms) alone. It stands for 100% of the weight at 300 K, which is its own and that of any other orderings that weren't calculated and are assigned to it. It is periodic, so disorder among the sites isn't included.

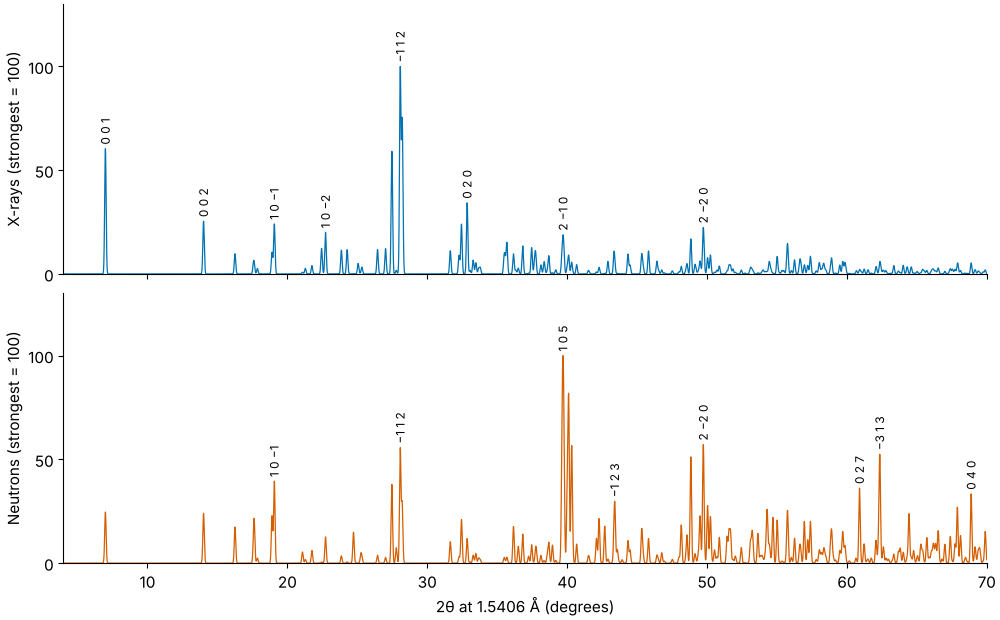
The calculated powder pattern of S58, for X-rays (top) and neutrons (bottom). Lines are given a full width of 0.12°, and some strong peaks are labelled, in the conventional cell of S58, by the reflection that adds the most at their top.

### Polymorph S58

DFT's static cell, in P1, has a = 4.996, b = 5.424 and c = 12.574 Å, with α = 88.8°, β = 89.2° and γ = 89.1°. The thermal strain comes from the learned potential's phonons in twelve strained cells. To first order it is the elastic compliance times Σ E·γ/V, where E is a mode's energy with its zero-point part, γ its Grüneisen tensor and V the volume. At 300 K that gives 0.65%, 0.48% and 0.52% along a, b and c. The cell then has a = 5.028, b = 5.450 and c = 12.639 Å, with α = 88.7°, β = 89.3° and γ = 89.0°, which is 1.7% larger in volume. The fractional coordinates are left as DFT's.

#### Thermal motion

An atom of mass m has U = Σ E·e·e*/(m·ω²), averaged over the mesh's wave vectors and summed over the branches, where E is a mode's energy with its zero-point part and e the atom's part of its eigenvector. These come from the learned potential's harmonic phonons, on a mesh of 12×12×4. A finite mesh misses a little of the longest waves' motion. At 300 K the distinct sites have the following, in Å², with B = 8π²U for the mean.

| Element and Wyckoff letter | x | y | z | Least U | Middle | Greatest | Mean U | B |
| --- | --- | --- | --- | --- | --- | --- | --- | --- |
| O a | 0.9555 | 0.5132 | 0.3786 | 0.0069 | 0.0082 | 0.0167 | 0.0106 | 0.84 |
| O a | 0.9409 | 0.0148 | 0.3772 | 0.0071 | 0.0089 | 0.0166 | 0.0109 | 0.86 |
| F a | 0.9770 | 0.9947 | 0.5825 | 0.0093 | 0.0113 | 0.0154 | 0.0120 | 0.95 |
| F a | 0.9273 | 0.5117 | 0.9898 | 0.0078 | 0.0101 | 0.0127 | 0.0102 | 0.81 |
| F a | 0.4437 | 0.0516 | 0.6869 | 0.0101 | 0.0211 | 0.0400 | 0.0237 | 1.87 |
| F a | 0.0508 | 0.7502 | 0.7837 | 0.0081 | 0.0155 | 0.0258 | 0.0164 | 1.30 |
| F a | 0.4304 | 0.7605 | 0.5034 | 0.0117 | 0.0150 | 0.0182 | 0.0150 | 1.18 |
| F a | 0.3559 | 0.3554 | 0.8910 | 0.0088 | 0.0110 | 0.0190 | 0.0129 | 1.02 |
| F a | 0.5330 | 0.0974 | 0.0909 | 0.0080 | 0.0134 | 0.0210 | 0.0141 | 1.12 |
| F a | 0.8441 | 0.7391 | 0.1863 | 0.0080 | 0.0204 | 0.0220 | 0.0168 | 1.33 |
| F a | 0.5510 | 0.8690 | 0.8988 | 0.0093 | 0.0108 | 0.0170 | 0.0124 | 0.98 |
| F a | 0.0397 | 0.9783 | 0.9935 | 0.0070 | 0.0107 | 0.0148 | 0.0108 | 0.86 |
| F a | 0.5196 | 0.5282 | 0.6949 | 0.0099 | 0.0236 | 0.0325 | 0.0220 | 1.74 |
| F a | 0.0026 | 0.5185 | 0.5838 | 0.0094 | 0.0111 | 0.0155 | 0.0120 | 0.95 |
| F a | 0.0565 | 0.2474 | 0.1850 | 0.0086 | 0.0178 | 0.0224 | 0.0163 | 1.29 |
| F a | 0.3882 | 0.6009 | 0.0626 | 0.0079 | 0.0111 | 0.0145 | 0.0112 | 0.88 |
| Mg a | 0.2493 | 0.7601 | 0.6547 | 0.0074 | 0.0099 | 0.0136 | 0.0103 | 0.81 |
| Mg a | 0.8081 | 0.7579 | 0.4880 | 0.0086 | 0.0100 | 0.0120 | 0.0102 | 0.81 |
| Mg a | 0.7103 | 0.8019 | 0.0403 | 0.0074 | 0.0077 | 0.0093 | 0.0081 | 0.64 |
| Mg a | 0.2160 | 0.7036 | 0.9158 | 0.0076 | 0.0084 | 0.0105 | 0.0088 | 0.70 |
| Mg a | 0.2194 | 0.2725 | 0.0412 | 0.0063 | 0.0081 | 0.0103 | 0.0082 | 0.65 |
| Sn a | 0.7138 | 0.2789 | 0.2825 | 0.0095 | 0.0107 | 0.0126 | 0.0109 | 0.86 |
| Sn a | 0.1819 | 0.7722 | 0.2804 | 0.0100 | 0.0109 | 0.0124 | 0.0111 | 0.88 |
| Sn a | 0.6952 | 0.2374 | 0.7889 | 0.0092 | 0.0104 | 0.0121 | 0.0106 | 0.83 |
| Sn a | 0.2045 | 0.2555 | 0.4742 | 0.0077 | 0.0102 | 0.0120 | 0.0100 | 0.79 |

| T (K) | Mean U of O | Mean U of F | Mean U of Mg | Mean U of Sn |
| --- | --- | --- | --- | --- |
| 0 | 0.0033 | 0.0043 | 0.0027 | 0.0016 |
| 100 | 0.0050 | 0.0064 | 0.0041 | 0.0038 |
| 200 | 0.0077 | 0.0103 | 0.0065 | 0.0072 |
| 300 | 0.0107 | 0.0147 | 0.0091 | 0.0106 |
| 400 | 0.0139 | 0.0192 | 0.0119 | 0.0141 |
| 600 | 0.0203 | 0.0284 | 0.0175 | 0.0211 |
| 900 | 0.0301 | 0.0423 | 0.0260 | 0.0316 |

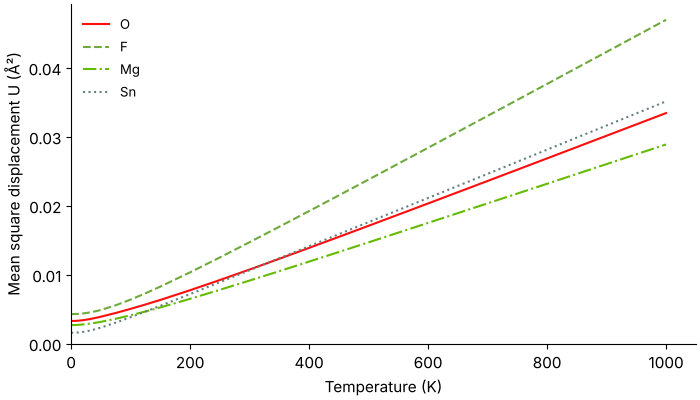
The harmonic mean square displacement along one direction in S58, averaged over directions and over each element's atoms. What remains at 0 K is zero-point motion.

#### The strongest X-ray line, worked through

For 0 0 1, d = 12.6345 Å, so 2θ = 6.99° and sin θ/λ = 0.0396 per Å. Each element's sum is over its atoms in the calculated cell of 25, and holds their phases and thermal factors.

| Element | f (electrons) | Sum, real part | Imaginary part |
| --- | --- | --- | --- |
| O | 7.87 | −1.438 | 1.387 |
| F | 8.88 | 2.875 | −2.423 |
| Mg | 11.68 | 1.236 | −0.748 |
| Sn | 49.32 | −1.136 | 1.151 |

Adding f times each sum gives |F| = 46.3 electrons. The line's strength is |F|² times the number of equivalent reflections, 2, times the Lorentz and polarisation factor (1 + cos²2θ)/(sin²θ·cos θ) = 535.1. Neutrons have the same form without the factor 1 + cos²2θ.

#### Lines

From 2θ = 3.1° to 70°, 262 distinct reflections reach 1% of the strongest for X-rays or for neutrons. These are the 150 strongest. Reflections that overlap are listed apart.

| h k l | d (Å) | 2θ (°) | Equivalents | X-ray F (electrons) | X-ray strength (strongest = 100) | Neutron F (fm) | Neutron strength (strongest = 100) |
| --- | --- | --- | --- | --- | --- | --- | --- |
| 0 0 1 | 12.6345 | 6.99 | 2 | 46.3 | 100.0 | 7.9 | 31.8 |
| 0 0 2 | 6.3173 | 14.01 | 2 | 60.7 | 42.2 | 15.6 | 31.1 |
| 0 1 0 | 5.4483 | 16.26 | 2 | 43.8 | 16.2 | 15.3 | 22.5 |
| 0 1 1 | 5.0431 | 17.57 | 2 | 30.0 | 6.5 | 8.9 | 6.6 |
| 1 0 0 | 5.0270 | 17.63 | 2 | 29.5 | 6.2 | 17.2 | 24.1 |
| 1 0 1 | 4.6912 | 18.90 | 2 | 52.5 | 17.1 | 20.3 | 29.3 |
| 1 0 −1 | 4.6508 | 19.07 | 2 | 80.9 | 39.9 | 27.0 | 50.9 |
| 0 0 3 | 4.2115 | 21.08 | 2 | 16.5 | 1.3 | 11.0 | 6.9 |
| 0 1 −2 | 4.0820 | 21.75 | 2 | 38.1 | 6.7 | 12.1 | 7.9 |
| 1 0 2 | 3.9579 | 22.45 | 2 | 68.5 | 20.4 | 3.8 | 0.7 |
| 1 0 −2 | 3.9096 | 22.73 | 2 | 88.5 | 33.1 | 18.1 | 16.3 |
| 1 1 0 | 3.7263 | 23.86 | 2 | 70.5 | 19.0 | 10.0 | 4.5 |
| 1 −1 0 | 3.6637 | 24.27 | 2 | 72.5 | 19.4 | 4.1 | 0.7 |
| 1 1 1 | 3.5979 | 24.73 | 2 | 8.2 | 0.2 | 21.3 | 19.2 |
| 1 1 −1 | 3.5508 | 25.06 | 2 | 49.4 | 8.4 | 1.6 | 0.1 |
| −1 1 1 | 3.5239 | 25.25 | 2 | 13.3 | 0.6 | 11.5 | 5.4 |
| 1 −1 1 | 3.5136 | 25.33 | 2 | 39.5 | 5.2 | 8.4 | 2.9 |
| 0 1 3 | 3.3678 | 26.44 | 2 | 79.6 | 19.5 | 11.5 | 4.9 |
| 0 1 −3 | 3.2974 | 27.02 | 2 | 82.8 | 20.2 | 9.9 | 3.5 |
| 1 0 3 | 3.2485 | 27.43 | 2 | 35.0 | 3.5 | 12.4 | 5.3 |
| 1 1 2 | 3.2442 | 27.47 | 2 | 183.1 | 95.2 | 36.0 | 44.9 |
| 1 0 −3 | 3.2085 | 27.78 | 2 | 32.4 | 2.9 | 16.8 | 9.6 |
| −1 1 2 | 3.1768 | 28.07 | 2 | 179.4 | 87.3 | 37.0 | 45.5 |
| 1 1 −2 | 3.1760 | 28.07 | 2 | 167.1 | 75.7 | 27.7 | 25.5 |
| 1 −1 2 | 3.1617 | 28.20 | 2 | 175.0 | 82.2 | 31.5 | 32.7 |
| 0 0 4 | 3.1586 | 28.23 | 2 | 127.3 | 43.4 | 11.4 | 4.2 |
| 1 1 3 | 2.8250 | 31.65 | 2 | 93.9 | 18.5 | 22.4 | 13.3 |
| −1 1 3 | 2.7717 | 32.27 | 2 | 85.7 | 14.8 | 12.5 | 4.0 |
| 1 1 −3 | 2.7578 | 32.44 | 2 | 94.3 | 17.7 | 20.5 | 10.6 |
| 1 −1 3 | 2.7567 | 32.45 | 2 | 95.1 | 18.0 | 24.7 | 15.5 |
| 0 2 0 | 2.7241 | 32.85 | 2 | 171.3 | 56.8 | 24.9 | 15.4 |
| 1 0 4 | 2.6898 | 33.28 | 2 | 76.7 | 11.1 | 14.3 | 4.9 |
| 0 2 1 | 2.6750 | 33.47 | 2 | 69.4 | 9.0 | 15.9 | 6.0 |
| 0 0 5 | 2.5269 | 35.50 | 2 | 89.6 | 13.1 | 12.7 | 3.5 |
| 0 2 2 | 2.5215 | 35.57 | 2 | 75.1 | 9.2 | 4.7 | 0.5 |
| 2 0 0 | 2.5135 | 35.69 | 2 | 123.5 | 24.6 | 13.2 | 3.7 |
| 0 2 −2 | 2.4819 | 36.16 | 2 | 101.1 | 16.0 | 33.2 | 22.8 |
| 2 0 −1 | 2.4593 | 36.51 | 2 | 55.1 | 4.7 | 22.7 | 10.5 |
| 1 1 4 | 2.4388 | 36.82 | 2 | 121.7 | 22.3 | 30.1 | 18.1 |
| −1 1 4 | 2.3988 | 37.46 | 2 | 120.3 | 21.0 | 24.3 | 11.5 |
| 1 −1 4 | 2.3858 | 37.67 | 2 | 80.8 | 9.4 | 6.8 | 0.9 |
| 1 1 −4 | 2.3812 | 37.75 | 2 | 97.2 | 13.5 | 13.7 | 3.6 |
| 1 2 −1 | 2.3585 | 38.13 | 2 | 71.6 | 7.2 | 16.1 | 4.8 |
| 2 0 2 | 2.3456 | 38.34 | 2 | 73.8 | 7.5 | 8.9 | 1.5 |
| 2 0 −2 | 2.3254 | 38.69 | 2 | 103.0 | 14.3 | 26.1 | 12.4 |
| 0 2 3 | 2.3104 | 38.95 | 2 | 20.7 | 0.6 | 24.0 | 10.4 |
| 1 2 2 | 2.2729 | 39.62 | 2 | 86.4 | 9.6 | 49.5 | 42.9 |
| 1 0 5 | 2.2692 | 39.69 | 2 | 83.6 | 8.9 | 66.8 | 78.0 |
| 2 −1 0 | 2.2677 | 39.72 | 2 | 85.2 | 9.3 | 23.8 | 9.9 |
| 0 2 −3 | 2.2649 | 39.77 | 2 | 97.8 | 12.2 | 61.3 | 65.5 |
| 2 1 −1 | 2.2520 | 40.00 | 2 | 64.2 | 5.2 | 49.0 | 41.4 |
| 1 0 −5 | 2.2464 | 40.11 | 2 | 107.4 | 14.4 | 76.4 | 100.0 |
| −1 2 2 | 2.2354 | 40.31 | 2 | 73.2 | 6.6 | 57.7 | 56.6 |
| 2 −1 1 | 2.2329 | 40.36 | 2 | 4.9 | 0.0 | 32.2 | 17.6 |
| 1 −2 2 | 2.2162 | 40.68 | 2 | 78.4 | 7.4 | 26.6 | 11.9 |
| 2 1 −2 | 2.1447 | 42.10 | 2 | 34.4 | 1.3 | 30.9 | 15.0 |
| 2 −1 2 | 2.1359 | 42.28 | 2 | 67.1 | 5.0 | 41.8 | 27.2 |
| 1 2 3 | 2.1165 | 42.69 | 2 | 15.0 | 0.2 | 38.5 | 22.7 |
| 0 0 6 | 2.1058 | 42.91 | 2 | 96.6 | 10.0 | 13.0 | 2.6 |
| 0 2 4 | 2.0855 | 43.35 | 2 | 123.7 | 16.1 | 34.3 | 17.6 |
| −1 2 3 | 2.0825 | 43.42 | 2 | 62.3 | 4.1 | 43.9 | 28.7 |
| 1 −1 5 | 2.0748 | 43.59 | 2 | 17.7 | 0.3 | 23.8 | 8.4 |
| 0 2 −4 | 2.0410 | 44.35 | 2 | 125.9 | 15.8 | 31.2 | 14.0 |
| 2 1 3 | 2.0345 | 44.50 | 2 | 83.7 | 6.9 | 23.7 | 8.0 |
| 2 1 −3 | 1.9994 | 45.32 | 2 | 95.2 | 8.6 | 26.9 | 10.0 |
| 2 −1 3 | 1.9986 | 45.34 | 2 | 87.3 | 7.2 | 28.6 | 11.3 |
| −2 1 3 | 1.9948 | 45.43 | 2 | 76.5 | 5.5 | 18.7 | 4.8 |
| 2 0 4 | 1.9790 | 45.82 | 2 | 128.7 | 15.3 | 32.2 | 14.1 |
| 2 0 −4 | 1.9548 | 46.41 | 2 | 105.8 | 10.1 | 18.7 | 4.7 |
| 1 2 4 | 1.9410 | 46.76 | 2 | 60.4 | 3.2 | 22.3 | 6.5 |
| 1 −2 4 | 1.8881 | 48.16 | 2 | 85.2 | 6.0 | 43.7 | 23.8 |
| 0 2 5 | 1.8731 | 48.57 | 2 | 98.4 | 7.9 | 37.3 | 17.1 |
| 2 2 0 | 1.8632 | 48.84 | 2 | 186.8 | 27.9 | 73.8 | 66.2 |
| 1 1 6 | 1.8526 | 49.14 | 2 | 94.7 | 7.1 | 21.6 | 5.6 |
| 2 −1 4 | 1.8441 | 49.38 | 2 | 53.7 | 2.3 | 21.4 | 5.5 |
| −2 1 4 | 1.8401 | 49.49 | 2 | 85.4 | 5.7 | 36.2 | 15.6 |
| 2 1 −4 | 1.8398 | 49.50 | 2 | 74.7 | 4.3 | 33.6 | 13.4 |
| 0 2 −5 | 1.8328 | 49.71 | 2 | 101.2 | 7.9 | 34.1 | 13.8 |
| 2 −2 0 | 1.8318 | 49.73 | 2 | 183.0 | 25.8 | 68.6 | 55.6 |
| −1 1 6 | 1.8300 | 49.79 | 2 | 99.6 | 7.6 | 30.1 | 10.7 |
| 1 −1 6 | 1.8214 | 50.04 | 2 | 130.7 | 13.0 | 55.4 | 35.9 |
| 1 1 −6 | 1.8145 | 50.24 | 2 | 115.7 | 10.1 | 45.3 | 23.9 |
| 0 0 7 | 1.8049 | 50.53 | 2 | 36.8 | 1.0 | 25.2 | 7.3 |
| 2 0 5 | 1.7934 | 50.88 | 2 | 92.1 | 6.2 | 36.2 | 14.9 |
| 2 2 −2 | 1.7754 | 51.43 | 2 | 57.2 | 2.3 | 38.1 | 16.2 |
| 2 0 −5 | 1.7709 | 51.57 | 2 | 96.1 | 6.5 | 41.3 | 18.9 |
| 1 2 5 | 1.7674 | 51.68 | 2 | 95.7 | 6.4 | 41.3 | 18.9 |
| −1 2 5 | 1.7432 | 52.45 | 2 | 67.8 | 3.1 | 29.9 | 9.7 |
| 1 2 −5 | 1.7232 | 53.11 | 2 | 79.0 | 4.1 | 33.6 | 11.9 |
| 2 2 3 | 1.7194 | 53.23 | 2 | 34.5 | 0.8 | 36.0 | 13.7 |
| 1 3 1 | 1.7074 | 53.63 | 2 | 33.9 | 0.7 | 41.9 | 18.3 |
| 1 0 −7 | 1.6920 | 54.16 | 2 | 53.2 | 1.8 | 23.2 | 5.5 |
| 2 2 −3 | 1.6888 | 54.27 | 2 | 42.5 | 1.1 | 47.8 | 23.4 |
| −1 3 1 | 1.6873 | 54.33 | 2 | 35.6 | 0.8 | 36.5 | 13.6 |
| 0 2 6 | 1.6839 | 54.45 | 2 | 118.9 | 8.8 | 27.1 | 7.5 |
| 2 −2 3 | 1.6764 | 54.71 | 2 | 33.1 | 0.7 | 52.8 | 28.2 |
| 1 3 2 | 1.6678 | 55.01 | 2 | 150.9 | 13.9 | 51.8 | 26.8 |
| 0 2 −6 | 1.6487 | 55.71 | 2 | 115.5 | 7.9 | 33.0 | 10.7 |
| −1 3 2 | 1.6472 | 55.76 | 2 | 142.4 | 12.0 | 48.0 | 22.6 |
| 1 3 −2 | 1.6469 | 55.77 | 2 | 115.2 | 7.9 | 19.6 | 3.8 |
| 1 −3 2 | 1.6339 | 56.26 | 2 | 139.1 | 11.2 | 40.1 | 15.5 |
| 2 0 6 | 1.6242 | 56.62 | 2 | 105.3 | 6.3 | 21.8 | 4.6 |
| −1 1 7 | 1.6226 | 56.68 | 2 | 69.5 | 2.8 | 24.1 | 5.6 |
| 2 2 4 | 1.6221 | 56.70 | 2 | 95.5 | 5.2 | 14.8 | 2.1 |
| 1 −1 7 | 1.6156 | 56.95 | 2 | 101.5 | 5.8 | 51.2 | 24.9 |
| 1 1 −7 | 1.6092 | 57.20 | 2 | 86.4 | 4.2 | 32.8 | 10.1 |
| 1 3 3 | 1.6043 | 57.39 | 2 | 87.4 | 4.2 | 29.4 | 8.1 |
| 2 0 −6 | 1.6042 | 57.39 | 2 | 133.1 | 9.8 | 43.6 | 17.8 |
| −2 2 4 | 1.5884 | 58.02 | 2 | 81.0 | 3.6 | 24.3 | 5.4 |
| −1 3 3 | 1.5844 | 58.18 | 2 | 77.8 | 3.3 | 24.8 | 5.6 |
| 2 −2 4 | 1.5809 | 58.32 | 2 | 107.3 | 6.2 | 18.5 | 3.1 |
| 0 0 8 | 1.5793 | 58.38 | 2 | 81.1 | 3.5 | 24.9 | 5.6 |
| 2 1 6 | 1.5685 | 58.82 | 2 | 84.1 | 3.7 | 32.5 | 9.5 |
| 3 1 2 | 1.5665 | 58.91 | 2 | 134.4 | 9.5 | 40.0 | 14.4 |
| 3 1 −2 | 1.5527 | 59.49 | 2 | 117.5 | 7.1 | 28.8 | 7.4 |
| 3 −1 2 | 1.5476 | 59.70 | 2 | 139.2 | 9.8 | 46.4 | 19.0 |
| −3 1 2 | 1.5435 | 59.87 | 2 | 119.7 | 7.2 | 29.1 | 7.4 |
| 0 2 7 | 1.5200 | 60.90 | 2 | 85.0 | 3.5 | 73.9 | 46.7 |
| 3 1 3 | 1.5127 | 61.22 | 2 | 74.1 | 2.6 | 35.2 | 10.5 |
| 3 1 −3 | 1.4941 | 62.07 | 2 | 79.4 | 2.9 | 37.6 | 11.8 |
| 0 2 −7 | 1.4897 | 62.27 | 2 | 22.4 | 0.2 | 34.9 | 10.1 |
| −3 1 3 | 1.4881 | 62.35 | 2 | 89.5 | 3.7 | 64.0 | 33.8 |
| 3 0 4 | 1.4880 | 62.35 | 2 | 96.7 | 4.3 | 58.6 | 28.4 |
| 2 2 −5 | 1.4825 | 62.61 | 2 | 77.9 | 2.8 | 34.3 | 9.7 |
| 1 1 8 | 1.4669 | 63.35 | 2 | 122.2 | 6.6 | 26.2 | 5.5 |
| 2 −3 0 | 1.4603 | 63.67 | 2 | 66.0 | 1.9 | 25.5 | 5.2 |
| 2 0 −7 | 1.4574 | 63.81 | 2 | 46.2 | 0.9 | 33.8 | 9.1 |
| −1 1 8 | 1.4532 | 64.02 | 2 | 119.4 | 6.2 | 24.0 | 4.6 |
| 1 −1 8 | 1.4474 | 64.31 | 2 | 110.5 | 5.3 | 18.5 | 2.7 |
| 3 1 4 | 1.4448 | 64.44 | 2 | 20.6 | 0.2 | 62.4 | 30.6 |
| 1 1 −8 | 1.4416 | 64.60 | 2 | 114.9 | 5.6 | 21.8 | 3.7 |
| 3 2 0 | 1.4382 | 64.77 | 2 | 32.4 | 0.4 | 31.2 | 7.6 |
| 1 2 −7 | 1.4279 | 65.29 | 2 | 15.9 | 0.1 | 33.7 | 8.8 |
| 3 2 −1 | 1.4254 | 65.42 | 2 | 79.9 | 2.6 | 29.1 | 6.5 |
| −3 1 4 | 1.4199 | 65.71 | 2 | 62.9 | 1.6 | 41.4 | 13.1 |
| 2 −1 7 | 1.4138 | 66.03 | 2 | 62.3 | 1.6 | 28.3 | 6.1 |
| 2 3 3 | 1.4109 | 66.18 | 2 | 79.9 | 2.6 | 37.1 | 10.4 |
| −3 2 1 | 1.4078 | 66.34 | 2 | 55.8 | 1.3 | 27.8 | 5.8 |
| 3 0 5 | 1.4047 | 66.51 | 2 | 85.6 | 2.9 | 41.7 | 13.1 |
| 0 0 9 | 1.4038 | 66.56 | 2 | 68.0 | 1.8 | 29.7 | 6.6 |
| 3 2 −2 | 1.3956 | 67.00 | 2 | 72.6 | 2.1 | 39.7 | 11.7 |
| 3 0 −5 | 1.3885 | 67.39 | 2 | 79.0 | 2.4 | 46.1 | 15.7 |
| −3 2 2 | 1.3824 | 67.73 | 2 | 78.6 | 2.4 | 38.1 | 10.6 |
| 0 2 8 | 1.3794 | 67.89 | 2 | 105.6 | 4.3 | 68.2 | 34.0 |
| 2 −3 3 | 1.3754 | 68.12 | 2 | 83.6 | 2.7 | 48.6 | 17.2 |
| 0 4 0 | 1.3621 | 68.88 | 2 | 151.9 | 8.6 | 77.3 | 42.9 |
| 0 4 1 | 1.3574 | 69.15 | 2 | 87.5 | 2.8 | 34.6 | 8.5 |
| 0 2 −8 | 1.3536 | 69.37 | 2 | 72.4 | 1.9 | 30.7 | 6.7 |
| 2 0 8 | 1.3449 | 69.89 | 2 | 86.1 | 2.7 | 42.6 | 12.8 |
| −3 1 5 | 1.3448 | 69.89 | 2 | 38.6 | 0.5 | 31.4 | 6.9 |

### Limits

As a test, six supercells were drawn from the harmonic phonons' own distribution of displacements, with zero-point motion. This is the rms force that the harmonic constants miss in them, as a share of the whole, at the first of 100, 300 and 600 K where it passes 40%. The test's supercell is smaller than the phonons', and has harmonic constants of its own. A large share need not shift an element's mean frequency much.

| T (K) | All atoms of S58 | O | F | Mg | Sn |
| --- | --- | --- | --- | --- | --- |
| 600 | 39% | 38% | 38% | 40% | 39% |

Texture, absorption, anomalous scattering and diffuse scattering are left out. Each ordering is periodic, so lines that come only from its order would be weaker, broader or absent in a disordered sample. With the force constants interpolated between the supercell's own wave vectors, S58 has imaginary modes down to 0.41i THz, which are left out of any sum that meets them. At q = (−1/21, −1/21, −1/7) in the conventional cell's reciprocal axes, interpolation gives 0.41i THz, and a supercell that holds that wave vector gives 0.36 THz. So that mode is an artefact of the interpolation. False softness tends to overstate the atoms' thermal motion, and makes other values that hang on the lowest modes less sure. For Mg in S58 40% of the rms force isn't harmonic at 600 K, so that element's motion is rough from there. No separate long-range electric term is added to the phonons, so the splitting of longitudinal from transverse optical modes is missing at Γ and rough near it.

## Local structure and the atoms' vibrations of polymorph S58

The phonons here are calculated in the learned interatomic potential that was used for the structure search.

Total scattering and X-ray absorption fine structure see distances between atoms, blurred by vibration. Neighbours tend to move together, so the blur is less than their separate motions would give. For two atoms joined by the unit vector d, the mean square relative displacement is σ² = d·U₁·d + d·U₂·d − 2⟨(d·u₁)(d·u₂)⟩, where U is an atom's own mean square displacement and the last term is summed over all the phonons with their phases.

Polymorph S58's values are those of ordering S58 (P1, 25 atoms) alone. It stands for 100% of the weight at 300 K, which is its own and that of any other orderings that weren't calculated and are assigned to it. It is periodic, so disorder among the sites isn't included.

### Polymorph S58

The phonons are the learned potential's, from a supercell of 3200 atoms and a mesh of 12×12×4 wave vectors. Distances are those of its static structure, with no thermal expansion.

#### Near contacts

Each row is a set of contacts that symmetry makes equal, in the first shell of its two elements. Two elements are listed if their shortest distance is within 1.25 times the larger of their nearest-neighbour distances. A shell ends at the widest gap in their distances that begins within 1.35 times the shortest. σ² is in Å². The last column is the share of the two atoms' separate motion at 300 K that their moving together removes.

| Pair | Length (Å) | In the primitive cell | σ² at 20 K | σ² at 100 K | σ² at 200 K | σ² at 300 K | σ² at 450 K | σ² at 600 K | Correlation |
| --- | --- | --- | --- | --- | --- | --- | --- | --- | --- |
| Mg–O | 2.068 | 1 | 0.0044 | 0.0045 | 0.0053 | 0.0065 | 0.0087 | 0.0111 | 63% |
| Mg–O | 2.075 | 1 | 0.0045 | 0.0047 | 0.0056 | 0.0069 | 0.0094 | 0.0120 | 64% |
| Sn–O | 2.144 | 1 | 0.0030 | 0.0032 | 0.0038 | 0.0047 | 0.0064 | 0.0082 | 77% |
| Sn–O | 2.148 | 1 | 0.0030 | 0.0032 | 0.0039 | 0.0049 | 0.0067 | 0.0085 | 75% |
| Sn–O | 2.156 | 1 | 0.0030 | 0.0033 | 0.0040 | 0.0051 | 0.0069 | 0.0088 | 75% |
| Sn–O | 2.160 | 1 | 0.0031 | 0.0033 | 0.0041 | 0.0051 | 0.0069 | 0.0089 | 77% |
| Sn–O | 2.198 | 1 | 0.0033 | 0.0036 | 0.0046 | 0.0059 | 0.0081 | 0.0105 | 67% |
| Sn–O | 2.243 | 1 | 0.0038 | 0.0043 | 0.0056 | 0.0075 | 0.0104 | 0.0136 | 64% |
| Mg–F | 1.873 | 1 | 0.0030 | 0.0030 | 0.0032 | 0.0037 | 0.0046 | 0.0056 | 78% |
| Mg–F | 1.885 | 1 | 0.0031 | 0.0032 | 0.0034 | 0.0039 | 0.0050 | 0.0061 | 81% |
| Mg–F | 1.886 | 1 | 0.0031 | 0.0031 | 0.0034 | 0.0039 | 0.0049 | 0.0061 | 80% |
| Mg–F | 1.898 | 1 | 0.0032 | 0.0032 | 0.0035 | 0.0041 | 0.0052 | 0.0065 | 79% |
| Mg–F | 1.916 | 1 | 0.0034 | 0.0034 | 0.0037 | 0.0044 | 0.0056 | 0.0071 | 76% |
| Mg–F | 1.917 | 1 | 0.0034 | 0.0035 | 0.0038 | 0.0045 | 0.0058 | 0.0073 | 73% |
| Mg–F | 1.918 | 1 | 0.0033 | 0.0034 | 0.0038 | 0.0044 | 0.0057 | 0.0072 | 79% |
| Mg–F | 1.930 | 1 | 0.0034 | 0.0035 | 0.0039 | 0.0046 | 0.0059 | 0.0075 | 70% |
| Mg–F | 1.956 | 1 | 0.0036 | 0.0036 | 0.0040 | 0.0048 | 0.0063 | 0.0079 | 67% |
| Mg–F | 1.974 | 1 | 0.0040 | 0.0041 | 0.0048 | 0.0059 | 0.0078 | 0.0100 | 70% |
| Mg–F | 1.975 | 1 | 0.0038 | 0.0039 | 0.0045 | 0.0055 | 0.0072 | 0.0092 | 67% |
| Mg–F | 1.981 | 1 | 0.0041 | 0.0042 | 0.0049 | 0.0060 | 0.0081 | 0.0103 | 64% |
| Mg–F | 1.985 | 1 | 0.0039 | 0.0041 | 0.0047 | 0.0058 | 0.0078 | 0.0099 | 64% |
| Mg–F | 1.990 | 1 | 0.0040 | 0.0041 | 0.0047 | 0.0058 | 0.0078 | 0.0099 | 66% |
| Mg–F | 1.993 | 1 | 0.0040 | 0.0041 | 0.0048 | 0.0060 | 0.0080 | 0.0102 | 62% |
| Mg–F | 1.993 | 1 | 0.0043 | 0.0044 | 0.0052 | 0.0065 | 0.0088 | 0.0113 | 68% |
| Mg–F | 1.995 | 1 | 0.0041 | 0.0042 | 0.0049 | 0.0060 | 0.0080 | 0.0102 | 66% |
| Mg–F | 2.002 | 1 | 0.0040 | 0.0041 | 0.0048 | 0.0059 | 0.0078 | 0.0100 | 65% |
| Mg–F | 2.005 | 1 | 0.0041 | 0.0042 | 0.0049 | 0.0061 | 0.0082 | 0.0105 | 60% |
| Mg–F | 2.008 | 1 | 0.0040 | 0.0042 | 0.0050 | 0.0063 | 0.0084 | 0.0108 | 58% |
| Mg–F | 2.040 | 1 | 0.0044 | 0.0047 | 0.0057 | 0.0072 | 0.0098 | 0.0127 | 55% |
| Mg–F | 2.044 | 1 | 0.0048 | 0.0051 | 0.0064 | 0.0083 | 0.0114 | 0.0147 | 62% |
| Mg–F | 2.045 | 1 | 0.0047 | 0.0049 | 0.0060 | 0.0077 | 0.0105 | 0.0136 | 56% |
| Mg–F | 2.052 | 1 | 0.0047 | 0.0050 | 0.0062 | 0.0080 | 0.0110 | 0.0142 | 55% |
| Mg–F | 2.066 | 1 | 0.0051 | 0.0055 | 0.0071 | 0.0093 | 0.0130 | 0.0168 | 56% |
| Mg–F | 2.100 | 1 | 0.0056 | 0.0062 | 0.0084 | 0.0112 | 0.0158 | 0.0206 | 47% |
| Mg–F | 2.101 | 1 | 0.0055 | 0.0061 | 0.0082 | 0.0109 | 0.0154 | 0.0200 | 43% |
| Sn–F | 2.072 | 1 | 0.0025 | 0.0026 | 0.0030 | 0.0036 | 0.0048 | 0.0061 | 83% |
| Sn–F | 2.075 | 1 | 0.0025 | 0.0026 | 0.0030 | 0.0037 | 0.0049 | 0.0063 | 81% |
| Sn–F | 2.083 | 1 | 0.0025 | 0.0026 | 0.0031 | 0.0038 | 0.0050 | 0.0064 | 80% |
| Sn–F | 2.116 | 1 | 0.0027 | 0.0029 | 0.0037 | 0.0047 | 0.0064 | 0.0082 | 77% |
| Sn–F | 2.189 | 1 | 0.0032 | 0.0035 | 0.0044 | 0.0058 | 0.0080 | 0.0104 | 70% |
| Sn–F | 2.216 | 1 | 0.0036 | 0.0039 | 0.0052 | 0.0069 | 0.0097 | 0.0126 | 65% |
| Sn–F | 2.236 | 1 | 0.0038 | 0.0043 | 0.0058 | 0.0078 | 0.0110 | 0.0143 | 63% |

Where a shell is narrow, a measurement sees its thermal σ² and the static variance of its lengths added together. By kind, and split at any gap of over 0.2 Å, these are:

| Pair | Contacts in the primitive cell | Mean length (Å) | Static variance (Å²) | Thermal σ² at 20 K (Å²) | At 300 K | Range of lengths (Å) | Range of σ² at 300 K |
| --- | --- | --- | --- | --- | --- | --- | --- |
| Mg–O | 2 | 2.072 | 0.0000 | 0.0044 | 0.0067 | 2.068 to 2.075 | 0.0065 to 0.0069 |
| Sn–O | 6 | 2.175 | 0.0012 | 0.0032 | 0.0055 | 2.144 to 2.243 | 0.0047 to 0.0075 |
| Mg–F | 27 | 1.983 | 0.0040 | 0.0040 | 0.0062 | 1.873 to 2.101 | 0.0037 to 0.0112 |
| Sn–F | 7 | 2.141 | 0.0043 | 0.0030 | 0.0052 | 2.072 to 2.236 | 0.0036 to 0.0078 |

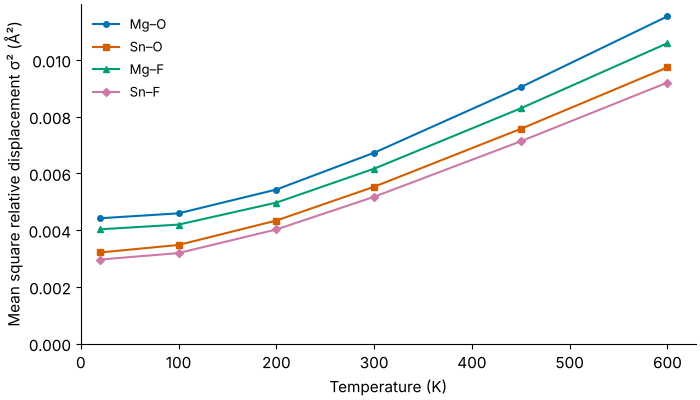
The mean σ² of each kind of near contact in S58. A stiff bond has a small value that rises slowly.

#### Pair distribution

Every pair within 13.5 Å adds a Gaussian of variance σ² at its distance. With ρᵢⱼ(r) the pairs of two elements per Å and per atom, each counted from both of its atoms, ρ the atoms per Å³ and w an element's weight, G(r) = Σ wᵢ·wⱼ·ρᵢⱼ(r)/(⟨w⟩²·r) − 4πr·ρ. Here ρ = 1/13.787. For X-rays w is taken as the atomic number, and for neutrons it is the natural element's scattering length in pymatgen's table. At 300 K, in 1/Å²:

| r (Å) | X-rays | neutrons |
| --- | --- | --- |
| 1.20 | −1.09 | −1.09 |
| 1.30 | −1.18 | −1.18 |
| 1.40 | −1.28 | −1.28 |
| 1.50 | −1.37 | −1.37 |
| 1.60 | −1.46 | −1.46 |
| 1.70 | −1.54 | −1.53 |
| 1.80 | −1.29 | −0.86 |
| 1.90 | −0.16 | 1.75 |
| 2.00 | 0.88 | 2.80 |
| 2.10 | 2.18 | 2.26 |
| 2.20 | 0.98 | 0.36 |
| 2.30 | −1.07 | −1.36 |
| 2.40 | −1.88 | −1.84 |
| 2.50 | −1.77 | −1.17 |
| 2.60 | −1.46 | −0.09 |
| 2.70 | −1.14 | 0.87 |
| 2.80 | −0.71 | 1.81 |
| 2.90 | −0.59 | 1.73 |
| 3.00 | −0.72 | 0.76 |
| 3.10 | −0.87 | −0.28 |
| 3.20 | −0.87 | −0.69 |
| 3.30 | −0.48 | −0.70 |
| 3.40 | 1.13 | −0.65 |
| 3.50 | 2.76 | −0.57 |
| 3.60 | 2.88 | −0.57 |
| 3.70 | 1.47 | −0.66 |
| 3.80 | 1.06 | −0.30 |
| 3.90 | 1.35 | 0.29 |
| 4.00 | 1.09 | 0.28 |
| 4.10 | 0.64 | −0.15 |
| 4.20 | 0.12 | −0.46 |
| 4.30 | −0.30 | −0.40 |
| 4.40 | −0.53 | −0.11 |
| 4.50 | −0.61 | 0.09 |
| 4.60 | −0.19 | 0.31 |
| 4.70 | 0.18 | 0.43 |
| 4.80 | −0.19 | 0.30 |
| 4.90 | −0.39 | 0.23 |
| 5.00 | −0.04 | 0.32 |
| 5.10 | −0.35 | 0.17 |
| 5.20 | −1.00 | −0.07 |
| 5.30 | −0.54 | 0.16 |
| 5.40 | 0.50 | 0.72 |
| 5.50 | 0.45 | 0.78 |
| 5.60 | −0.30 | 0.46 |
| 5.70 | −0.62 | 0.25 |
| 5.80 | −0.76 | −0.02 |
| 5.90 | −0.96 | −0.36 |
| 6.00 | −1.05 | −0.64 |
| 6.10 | −0.88 | −0.78 |
| 6.20 | −0.30 | −0.81 |
| 6.30 | 0.67 | −0.74 |
| 6.40 | 1.36 | −0.56 |
| 6.50 | 1.20 | −0.28 |
| 6.60 | 0.41 | −0.11 |
| 6.70 | −0.58 | −0.20 |
| 6.80 | −1.31 | −0.36 |
| 6.90 | −1.36 | −0.18 |
| 7.00 | −0.62 | 0.32 |
| 7.10 | 0.52 | 0.66 |
| 7.20 | 1.61 | 0.80 |
| 7.30 | 2.51 | 1.13 |
| 7.40 | 2.68 | 1.53 |
| 7.50 | 1.57 | 1.46 |
| 7.60 | 0.10 | 1.03 |
| 7.70 | −0.54 | 0.59 |
| 7.80 | −0.48 | 0.14 |
| 7.90 | −0.30 | −0.24 |
| 8.00 | −0.07 | −0.37 |

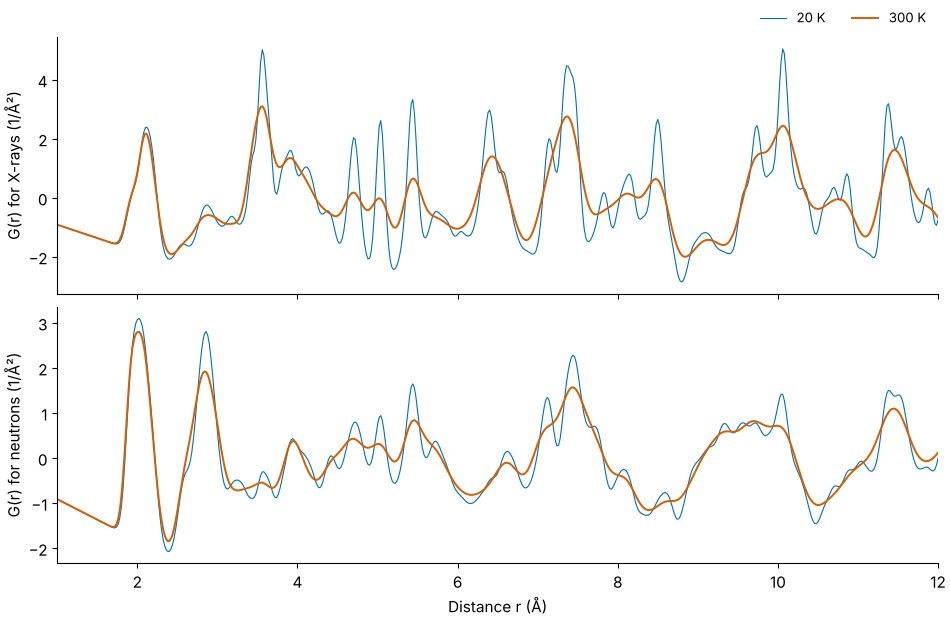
The reduced pair distribution function of S58 at 20 and 300 K, weighted for X-rays and for neutrons. The peaks' widths come from harmonic vibration alone, with no instrument's blur.

#### Kinetic energies and isotopes

An atom's kinetic energy K is half of its share of every mode's energy, and its mean force constant is its mass times its mean square angular frequency. K exceeds the classical 3kT/2 by an amount that, when hot, goes as the force constant over the mass, so among one element's sites the stiffest draws the heavy isotopes most. Modes too soft to count elsewhere are given their classical energy here. For a nominal isotope one unit heavier than the element's mean mass m, whether or not it has one, ln β = (K/kT − 3/2)/(m + 1), to first order in the mass. For the first site below at 300 K that is (51.732/25.852 − 1.5)/(16.00 + 1) = 29.48×10⁻³. Between two phases at equilibrium the difference of their 1000 ln β is the vibrational part of the fractionation, per thousand. In the heaviest elements the nucleus's size matters more.

| Element | Atoms | Nearest neighbour (Å) | K at 20 K (meV) | K at 300 K | K at 600 K | Force constant (N/m) | 1000 ln β at 300 K | At 600 K |
| --- | --- | --- | --- | --- | --- | --- | --- | --- |
| O | 1 | 2.068 | 38.857 | 51.732 | 84.427 | 178 | 29.48 | 7.82 |
| O | 1 | 2.075 | 38.306 | 51.455 | 84.279 | 174 | 28.85 | 7.65 |
| F | 1 | 1.974 | 27.226 | 45.613 | 81.102 | 108 | 13.22 | 3.43 |
| F | 1 | 1.995 | 28.795 | 46.404 | 81.528 | 121 | 14.75 | 3.84 |
| F | 1 | 1.918 | 24.982 | 45.788 | 81.267 | 114 | 13.56 | 3.59 |
| F | 1 | 1.873 | 27.284 | 46.783 | 81.816 | 131 | 15.48 | 4.12 |
| F | 1 | 1.885 | 23.965 | 44.665 | 80.637 | 94 | 11.39 | 2.98 |
| F | 1 | 2.045 | 26.275 | 45.291 | 80.934 | 103 | 12.60 | 3.27 |
| F | 1 | 1.917 | 26.175 | 45.869 | 81.291 | 115 | 13.72 | 3.61 |
| F | 1 | 1.993 | 24.988 | 45.299 | 80.974 | 105 | 12.61 | 3.31 |
| F | 1 | 1.916 | 27.007 | 45.869 | 81.260 | 113 | 13.72 | 3.58 |
| F | 1 | 1.956 | 29.159 | 46.827 | 81.771 | 129 | 15.57 | 4.08 |
| F | 1 | 1.898 | 24.660 | 45.544 | 81.132 | 110 | 13.09 | 3.46 |
| F | 1 | 1.993 | 27.452 | 45.700 | 81.145 | 110 | 13.39 | 3.47 |
| F | 1 | 1.985 | 24.612 | 45.110 | 80.872 | 102 | 12.25 | 3.21 |
| F | 1 | 1.975 | 27.893 | 46.157 | 81.408 | 118 | 14.27 | 3.73 |
| Mg | 1 | 1.886 | 33.190 | 48.976 | 82.941 | 212 | 15.59 | 4.12 |
| Mg | 1 | 1.885 | 30.978 | 47.797 | 82.302 | 186 | 13.79 | 3.63 |
| Mg | 1 | 1.930 | 32.943 | 48.652 | 82.749 | 204 | 15.09 | 3.97 |
| Mg | 1 | 1.873 | 33.392 | 49.285 | 83.127 | 219 | 16.06 | 4.26 |
| Mg | 1 | 1.917 | 32.089 | 48.204 | 82.508 | 194 | 14.41 | 3.79 |
| Sn | 1 | 2.083 | 12.240 | 40.619 | 78.502 | 180 | 0.59 | 0.15 |
| Sn | 1 | 2.072 | 12.091 | 40.657 | 78.524 | 184 | 0.61 | 0.16 |
| Sn | 1 | 2.075 | 11.618 | 40.519 | 78.453 | 171 | 0.56 | 0.14 |
| Sn | 1 | 2.198 | 12.120 | 40.485 | 78.429 | 166 | 0.55 | 0.14 |

### Limits

As a test, six supercells were drawn from the harmonic phonons' own distribution of displacements, with zero-point motion. This is the rms force that the harmonic constants miss in them, as a share of the whole, at the first of 100, 300 and 600 K where it passes 40%. The test's supercell is smaller than the phonons', and has harmonic constants of its own. A large share need not shift an element's mean frequency much.

| T (K) | All atoms of S58 | O | F | Mg | Sn |
| --- | --- | --- | --- | --- | --- |
| 600 | 39% | 38% | 38% | 40% | 39% |

The motion is harmonic, so the peaks are symmetric. These values have no error bar of their own. With the force constants interpolated between the supercell's own wave vectors, S58 has imaginary modes down to 0.41i THz, which are left out of any sum that meets them. At q = (−1/21, −1/21, −1/7) in the conventional cell's reciprocal axes, interpolation gives 0.41i THz, and a supercell that holds that wave vector gives 0.36 THz. So that mode is an artefact of the interpolation. False softness tends to overstate the atoms' thermal motion, and makes other values that hang on the lowest modes less sure. For Mg in S58 40% of the rms force isn't harmonic at 600 K, so that element's motion is rough from there. No separate long-range electric term is added to the phonons, so the splitting of longitudinal from transverse optical modes is missing at Γ and rough near it.

## Optical properties of Mg5Sn4O2F14 in polymorph S58

Values are for ordering S58 (P1) alone. It stands for 100% of this polymorph's weight at 300 K, which includes any orderings that have no DFT of their own.

#### Set-up

The cell has 25 atoms, and these vectors in Å, which fix the axes x, y and z and all fractional coordinates: a₁ = (4.9957, -0.0045, -0.0028); a₂ = (0.0920, 5.4234, 0.0059); a₃ = (0.1761, 0.2521, 12.5699). The ground state is that of r²SCAN+rVV10 in VASP, at 600 eV on a 5×4×2 mesh, with 176 valence electrons.

```
       N       E                     dE             d eps       ncg     rms          rms(c)
DAV:   1    -0.245096362543E+03   -0.24510E+03   -0.43806E+00  9424   0.295E+01    0.158E+00
DAV:   2    -0.245144223542E+03   -0.47861E-01   -0.57497E-01  9720   0.807E+00    0.118E+00
DAV:   3    -0.245155962628E+03   -0.11739E-01   -0.11395E-01  9768   0.429E+00    0.598E-01
DAV:   4    -0.245157738057E+03   -0.17754E-02   -0.20234E-02  9768   0.143E+00    0.350E-01
DAV:   5    -0.245156418495E+03    0.13196E-02   -0.71793E-03  9744   0.950E-01    0.834E-02
DAV:   6    -0.245156566711E+03   -0.14822E-03   -0.13777E-03  8880   0.427E-01    0.525E-02
DAV:   7    -0.245156196970E+03    0.36974E-03   -0.56879E-04  9648   0.465E-01    0.262E-02
DAV:   8    -0.245156180206E+03    0.16764E-04   -0.41015E-04  8136   0.179E-01    0.396E-02
DAV:   9    -0.245156171877E+03    0.83289E-05   -0.12181E-04  7880   0.170E-01    0.110E-02
DAV:  10    -0.245156109650E+03    0.62227E-04   -0.17279E-05  4648   0.114E-01    0.788E-03
DAV:  11    -0.245156132136E+03   -0.22486E-04   -0.51821E-05  5672   0.607E-02    0.112E-02
DAV:  12    -0.245156133115E+03   -0.97937E-06   -0.46028E-06  3456   0.611E-02
   1 F= -.24515613E+03 E0= -.24515613E+03  d E =-.237113E-11
```

Its density was then held while many empty bands were found on other meshes. ε₂ is the sum of the squared dipoles of all the vertical transitions at each energy, integrated by tetrahedra, and ε₁ follows from it by the Kramers–Kronig relation. This treats electrons and holes as independent, so it has no excitons, no local fields and no transitions that need a phonon. These are the optical run's main settings.

```
ENCUT = 600
NBANDS = 197
ISMEAR = -5
SIGMA = 0.03
METAGGA = R2SCAN
LUSE_VDW = True
BPARAM = 11.95
CPARAM = 0.0093
ICHARG = 11
LOPTICS = True
OMEGAMAX = 120
NEDOS = 12001
CSHIFT = 1e-06
```

#### Convergence

On the 4×4×2 mesh VASP's real part begins with the static tensor:

```
  frequency dependent      REAL DIELECTRIC FUNCTION (independent particle, no local field effects) density-density
     E(ev)        X           Y           Z          XY          YZ          ZX
    0.000000    3.005521    3.184394    3.073892   -0.010876   -0.012082   -0.131010
```

On the 6×5×3 mesh VASP's real part begins with the static tensor:

```
  frequency dependent      REAL DIELECTRIC FUNCTION (independent particle, no local field effects) density-density
     E(ev)        X           Y           Z          XY          YZ          ZX
    0.000000    3.022791    3.201424    3.089400   -0.010890   -0.013900   -0.131519
```

| Mesh | Distinct points | Bands | Complete to (eV) | Least direct gap (eV) | ε₁(0) along x | Along y | Along z | Mean |
| --- | --- | --- | --- | --- | --- | --- | --- | --- |
| 4×4×2 | 20 | 200 | 27.03 | 3.078 | 3.006 | 3.184 | 3.074 | 3.088 |
| 6×5×3 | 46 | 208 | 28.05 | 3.081 | 3.023 | 3.201 | 3.089 | 3.105 |

A run is complete up to its top band's lowest level, measured from the valence top. VASP rounds the number of bands up to suit its processors, so two meshes can have unlike numbers. The finer mesh is the one used from here on. As a check, the static limit was also summed directly from the dipoles at the mesh's points, as ε = 1 + (8π e²/V) Σ w r²/ΔE, where r² is the squared dipole as a mean over x, y and z, with e² = 14.400 eV Å, V = 340.56 Å³ and w each point's weight with its spins. That gives 3.107, against 3.105 from VASP. Up to 25 eV, where both runs are complete, this sum is 3.010 on the coarser mesh and 3.010 on the finer. The table shows how this sum and the oscillator strengths build up with the transitions' energy.

| Up to (eV) | ε₁(0) so far | Electrons' worth of strength |
| --- | --- | --- |
| 4 | 1.192 | 0.62 |
| 5 | 1.498 | 2.16 |
| 6 | 1.711 | 3.78 |
| 7 | 1.995 | 6.73 |
| 8 | 2.169 | 9.14 |
| 9 | 2.311 | 11.66 |
| 10 | 2.415 | 13.94 |
| 11 | 2.483 | 15.79 |
| 12 | 2.535 | 17.49 |
| 14 | 2.639 | 21.83 |
| 16 | 2.734 | 27.09 |
| 18 | 2.818 | 33.10 |
| 20 | 2.896 | 40.09 |
| 22 | 2.954 | 46.38 |
| 24 | 2.993 | 51.33 |
| 26 | 3.024 | 56.15 |
| 28 | 3.047 | 60.39 |
| 30 | 3.064 | 63.91 |
| all | 3.107 | 79.63 |

A complete set of bands would give about the cell's 176 electrons, so 96 are missing, all in transitions above 28.05 eV. One electron's strength at the energy ΔE adds (4π e² ħ²/mV)/ΔE² = 4.05 eV²/ΔE² to the static permittivity. So the permittivity here is too low, by at most 96 × 4.05/28.05² = 0.50, and by less as far as those transitions lie higher.

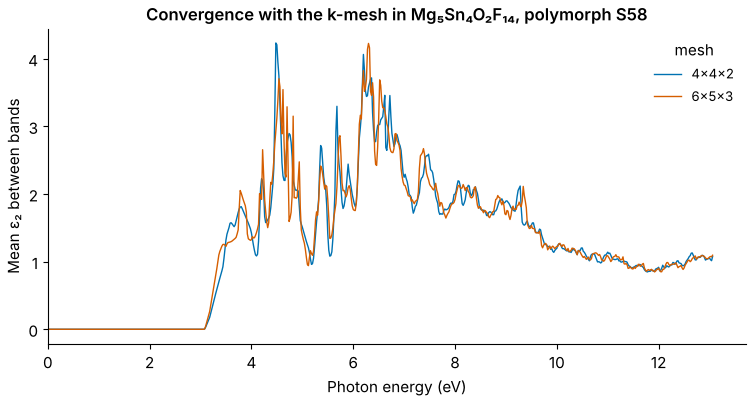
The mean ε₂ of transitions between bands on each k-mesh, as calculated, with no shift and no further smoothing.

#### The gap

The band edges were sought on the finer mesh and in a further run at the held density, at Γ and at the band edges' own points. These are VASP's levels in eV round the gap, where the edges and the least direct gap lie.

```
 k-point     2 :       0.0000    0.0000    0.0000
  band No.  band energies     occupation
     87       0.9822      2.00000
     88       2.0453      2.00000
     89       5.1353      0.00000
     90       5.2357      0.00000
 k-point     3 :       0.0000    0.0000    0.5000
  band No.  band energies     occupation
     87       1.0963      2.00000
     88       2.0439      2.00000
     89       5.1214      0.00000
     90       5.2099      0.00000
```

So r²SCAN+rVV10 has the valence top at Γ and the conduction bottom at (0, 0, 0.5), and its gap is 5.1214 − 2.0453 = 3.076 eV. The least direct gap is 3.078 eV, at (0, 0, 0.5).

A semilocal functional tends to make gaps too narrow, so the levels were calculated again in the hybrid HSE06. A gap needs fewer k-points than a spectrum does. It was run at 500 eV on a 3×3×1 mesh, with the band edges' own points added at no weight where the mesh lacks them. r²SCAN was run first with the same settings and no rVV10, to give the starting orbitals and a gap to compare with.

```
 k-point     1 :       0.0000    0.0000    0.0000
  band No.  band energies     occupation
     87       1.0013      2.00000
     88       2.0623      2.00000
     89       5.1800      0.00000
     90       5.2815      0.00000
 k-point     6 :       0.0000    0.0000    0.5000
  band No.  band energies     occupation
     87       1.1131      2.00000
     88       2.0610      2.00000
     89       5.1671      0.00000
     90       5.2564      0.00000
```

Its gap is 5.1671 − 2.0623 = 3.105 eV, and its least direct gap among these few points 3.106 eV. The hybrid then took these settings and cycles.

```
ENCUT = 500
NBANDS = 104
GGA = PE
LHFCALC = True
HFSCREEN = 0.20787
PRECFOCK = Fast
```

```
       N       E                     dE             d eps       ncg     rms          rms(c)
DAV:   1    -0.158164736389E+03   -0.15816E+03   -0.41397E+00  1840   0.106E+01    0.805E-01
DAV:   2    -0.158217128515E+03   -0.52392E-01   -0.29772E-01  2456   0.615E+00    0.757E-01
DAV:   3    -0.158222256147E+03   -0.51276E-02   -0.10361E-02  1968   0.716E-01    0.599E-01
DAV:   4    -0.158224495607E+03   -0.22395E-02   -0.18299E-03  1352   0.497E-01    0.453E-01
DAV:   5    -0.158225751038E+03   -0.12554E-02   -0.51614E-04   928   0.415E-01    0.343E-01
DAV:   6    -0.158226461363E+03   -0.71032E-03   -0.79648E-04   888   0.426E-01    0.256E-01
DAV:   7    -0.158226909017E+03   -0.44765E-03   -0.84402E-04   880   0.435E-01    0.192E-01
DAV:   8    -0.158227188382E+03   -0.27937E-03   -0.56104E-04   832   0.404E-01    0.144E-01
DAV:   9    -0.158227369616E+03   -0.18123E-03   -0.39911E-04   832   0.365E-01
   1 F= -.15822737E+03 E0= -.15822737E+03  d E =-.534996E-21
```

These are its levels at every point that was run.

```
 k-point     1 :       0.0000    0.0000    0.0000
  band No.  band energies     occupation
     87       0.5616      2.00000
     88       1.7267      2.00000
     89       5.3389      0.00000
     90       5.4613      0.00000
 k-point     2 :       0.3333    0.0000    0.0000
  band No.  band energies     occupation
     87       0.7438      2.00000
     88       1.2261      2.00000
     89       5.7747      0.00000
     90       6.0100      0.00000
 k-point     3 :       0.0000    0.3333    0.0000
  band No.  band energies     occupation
     87       0.7188      2.00000
     88       1.5291      2.00000
     89       5.6232      0.00000
     90       5.8345      0.00000
 k-point     4 :       0.3333    0.3333    0.0000
  band No.  band energies     occupation
     87       0.8443      2.00000
     88       1.2752      2.00000
     89       5.7841      0.00000
     90       6.1186      0.00000
 k-point     5 :      -0.3333    0.3333    0.0000
  band No.  band energies     occupation
     87       0.8585      2.00000
     88       1.2442      2.00000
     89       5.7686      0.00000
     90       6.1876      0.00000
 k-point     6 :       0.0000    0.0000    0.5000
  band No.  band energies     occupation
     87       0.6676      2.00000
     88       1.7266      2.00000
     89       5.3320      0.00000
     90       5.4288      0.00000
```

The valence top lies at Γ and the conduction bottom at (0, 0, 0.5), so the gap is 5.3320 − 1.7267 = 3.605 eV. Among these points the least direct gap is 3.605 eV, at (0, 0, 0.5). At the same settings the hybrid thus changes the gap by +0.501 eV. Those settings, with no rVV10, a lower cutoff and fewer points, take the gap from r²SCAN+rVV10's 3.076 to 3.105 eV, which no error bar here covers. Against the gap of the spectrum's own bands, HSE06's lies 3.6053 − 3.0761 = 0.5292 eV higher. Moving all their empty levels up by that puts their least direct gap at 3.078 + 0.529 = 3.61 eV.

For an error bar both were run again on a 2×2×1 mesh. First r²SCAN, then HSE06:

```
 k-point     1 :       0.0000    0.0000    0.0000
  band No.  band energies     occupation
     87       1.0015      2.00000
     88       2.0652      2.00000
     89       5.1811      0.00000
     90       5.2824      0.00000
 k-point     5 :       0.0000    0.0000    0.5000
  band No.  band energies     occupation
     87       1.1133      2.00000
     88       2.0638      2.00000
     89       5.1680      0.00000
     90       5.2574      0.00000
```

```
 k-point     1 :       0.0000    0.0000    0.0000
  band No.  band energies     occupation
     87       0.5617      2.00000
     88       1.7221      2.00000
     89       5.3482      0.00000
     90       5.4651      0.00000
 k-point     5 :       0.0000    0.0000    0.5000
  band No.  band energies     occupation
     87       0.6651      2.00000
     88       1.7188      2.00000
     89       5.3401      0.00000
     90       5.4333      0.00000
```

Here the gaps are 5.1680 − 2.0652 = 3.103 eV and 5.3401 − 1.7221 = 3.618 eV, so the hybrid's change is +0.515 eV. HSE06's gaps on the two meshes differ by |3.6053 − 3.6180| = 0.0127 eV.

Heavy atoms' orbitals make up part of the band edges, so r²SCAN was also run with spinors and spin–orbit coupling, self-consistently on a 3×2×1 mesh with the band edges' own points added. These are the edges without the coupling, and then with it, where each level holds one electron.

```
 k-point     1 :       0.0000    0.0000    0.0000
  band No.  band energies     occupation
     87       1.0017      2.00000
     88       2.0635      2.00000
     89       5.1808      0.00000
     90       5.2822      0.00000
 k-point     5 :       0.0000    0.0000    0.5000
  band No.  band energies     occupation
     87       1.1134      2.00000
     88       2.0622      2.00000
     89       5.1678      0.00000
     90       5.2571      0.00000
```

```
 k-point     1 :       0.0000    0.0000    0.0000
  band No.  band energies     occupation
    173       0.9989      1.00000
    174       0.9989      1.00000
    175       2.0588      1.00000
    176       2.0588      1.00000
    177       5.1636      0.00000
    178       5.1636      0.00000
    179       5.2717      0.00000
    180       5.2717      0.00000
 k-point     7 :       0.0000    0.0000    0.5000
  band No.  band energies     occupation
    173       1.1098      1.00000
    174       1.1098      1.00000
    175       2.0575      1.00000
    176       2.0575      1.00000
    177       5.1502      0.00000
    178       5.1502      0.00000
    179       5.2474      0.00000
    180       5.2474      0.00000
```

The gap goes from 5.1678 − 2.0635 = 3.104 eV to 5.1502 − 2.0588 = 3.091 eV, a change of -0.013 eV. Added to HSE06's gap, that gives 3.59 eV. The spectrum below leaves the coupling out.

#### Which transitions are allowed

A transition's oscillator strength along an axis is f = ΔE |r|² / (ħ²/2m), with r the dipole between its two states, read from VASP's file WAVEDER. It is added up over degenerate levels, for one spin. ħ²/2m is 3.810 eV Å². Here and below, physical constants are CODATA's. V1 is the highest filled band and C1 the lowest empty one. Here a transition counts as allowed if f reaches 0.05 along some axis, as forbidden if it stays under 0.001, and as weak in between. These are the lowest at the points of the further run, among those from at most the 11 highest filled bands to at most the 7 lowest empty ones, with r²SCAN+rVV10's own energies.

At (0, 0, 0.333):

| ΔE (eV) | From | To | r² along x, y, z (Å²) | f along x | f along y | f along z | Kind |
| --- | --- | --- | --- | --- | --- | --- | --- |
| 3.081 | V1 (Sn s 38%, O p 26%, F p 17% and Sn p 16%) | C1 (Sn p 61% and F p 16%) | 0.0389, 1.1364, 0.1615 | 0.0314 | 0.9190 | 0.1306 | allowed |
| 3.171 | V1 (Sn s 38%, O p 26%, F p 17% and Sn p 16%) | C2 (Sn p 60% and F p 16%) | 0.0799, 0.8927, 0.1725 | 0.0665 | 0.7430 | 0.1435 | allowed |
| 4.047 | V2 (Sn s 36%, F p 32%, Sn p 17% and O p 12%) | C1 (Sn p 61% and F p 16%) | 0.0174, 0.3009, 0.3088 | 0.0185 | 0.3196 | 0.3281 | allowed |
| 4.137 | V2 (Sn s 36%, F p 32%, Sn p 17% and O p 12%) | C2 (Sn p 60% and F p 16%) | 0.0215, 0.2559, 0.2939 | 0.0234 | 0.2779 | 0.3192 | allowed |
| 4.338 | V3 (Sn s 32%, F p 27%, O p 19% and Sn p 17%) | C1 (Sn p 61% and F p 16%) | 0.0179, 0.1444, 0.0529 | 0.0204 | 0.1644 | 0.0603 | allowed |
| 4.428 | V3 (Sn s 32%, F p 27%, O p 19% and Sn p 17%) | C2 (Sn p 60% and F p 16%) | 0.0287, 0.1299, 0.0372 | 0.0333 | 0.1509 | 0.0433 | allowed |
| 4.756 | V1 (Sn s 38%, O p 26%, F p 17% and Sn p 16%) | C3 (Sn p 63%) | 0.2349, 0.0002, 0.1781 | 0.2933 | 0.0002 | 0.2223 | allowed |
| 4.970 | V4 (O p 91%) | C1 (Sn p 61% and F p 16%) | 0.0001, 0.0082, 0.0002 | 0.0001 | 0.0107 | 0.0002 | weak |
| 5.060 | V4 (O p 91%) | C2 (Sn p 60% and F p 16%) | 0.0000, 0.0016, 0.0010 | 0.0000 | 0.0021 | 0.0013 | weak |
| 5.310 | V1 (Sn s 38%, O p 26%, F p 17% and Sn p 16%) | C4 (Sn p 64% and F p 16%) | 0.1534, 0.0005, 0.0180 | 0.2138 | 0.0008 | 0.0251 | allowed |
| 5.722 | V2 (Sn s 36%, F p 32%, Sn p 17% and O p 12%) | C3 (Sn p 63%) | 0.0009, 0.0003, 0.0716 | 0.0014 | 0.0004 | 0.1075 | allowed |
| 5.735 | V1 (Sn s 38%, O p 26%, F p 17% and Sn p 16%) | C5 (Sn p 62%) | 0.1576, 0.0039, 0.0801 | 0.2372 | 0.0059 | 0.1206 | allowed |

At Γ:

| ΔE (eV) | From | To | r² along x, y, z (Å²) | f along x | f along y | f along z | Kind |
| --- | --- | --- | --- | --- | --- | --- | --- |
| 3.090 | V1 (Sn s 38%, O p 26%, F p 17% and Sn p 16%) | C1 (Sn p 62% and F p 15%) | 0.0225, 1.4249, 0.1005 | 0.0182 | 1.1557 | 0.0815 | allowed |
| 3.190 | V1 (Sn s 38%, O p 26%, F p 17% and Sn p 16%) | C2 (Sn p 59% and F p 16%) | 0.0913, 0.6150, 0.1888 | 0.0765 | 0.5150 | 0.1581 | allowed |
| 4.153 | V2 (Sn s 36%, F p 30%, Sn p 18% and O p 12%) | C1 (Sn p 62% and F p 15%) | 0.0091, 0.3767, 0.0880 | 0.0099 | 0.4106 | 0.0959 | allowed |
| 4.232 | V3 (Sn s 32%, F p 31%, O p 18% and Sn p 16%) | C1 (Sn p 62% and F p 15%) | 0.0143, 0.1856, 0.1364 | 0.0159 | 0.2061 | 0.1515 | allowed |
| 4.253 | V2 (Sn s 36%, F p 30%, Sn p 18% and O p 12%) | C2 (Sn p 59% and F p 16%) | 0.0225, 0.1670, 0.1243 | 0.0251 | 0.1865 | 0.1388 | allowed |
| 4.332 | V3 (Sn s 32%, F p 31%, O p 18% and Sn p 16%) | C2 (Sn p 59% and F p 16%) | 0.0393, 0.0977, 0.2267 | 0.0447 | 0.1111 | 0.2578 | allowed |
| 4.620 | V1 (Sn s 38%, O p 26%, F p 17% and Sn p 16%) | C3 (Sn p 62%) | 0.2022, 0.0001, 0.1869 | 0.2452 | 0.0002 | 0.2266 | allowed |
| 4.980 | V4 (O p 91%) | C1 (Sn p 62% and F p 15%) | 0.0001, 0.0074, 0.0003 | 0.0001 | 0.0097 | 0.0004 | weak |
| 5.080 | V4 (O p 91%) | C2 (Sn p 59% and F p 16%) | 0.0000, 0.0029, 0.0009 | 0.0000 | 0.0038 | 0.0013 | weak |
| 5.414 | V1 (Sn s 38%, O p 26%, F p 17% and Sn p 16%) | C4 (Sn p 66% and F p 15%) | 0.2543, 0.0000, 0.0158 | 0.3613 | 0.0000 | 0.0225 | allowed |
| 5.684 | V2 (Sn s 36%, F p 30%, Sn p 18% and O p 12%) | C3 (Sn p 62%) | 0.0001, 0.0000, 0.1274 | 0.0001 | 0.0001 | 0.1900 | allowed |
| 5.740 | V1 (Sn s 38%, O p 26%, F p 17% and Sn p 16%) | C5 (Sn p 61% and O p 11%) | 0.0919, 0.0061, 0.0862 | 0.1384 | 0.0093 | 0.1298 | allowed |

At (0, 0, 0.5):

| ΔE (eV) | From | To | r² along x, y, z (Å²) | f along x | f along y | f along z | Kind |
| --- | --- | --- | --- | --- | --- | --- | --- |
| 3.078 | V1 (Sn s 38%, O p 26%, F p 17% and Sn p 17%) | C1 (Sn p 61% and F p 16%) | 0.0454, 1.0305, 0.1859 | 0.0367 | 0.8324 | 0.1501 | allowed |
| 3.166 | V1 (Sn s 38%, O p 26%, F p 17% and Sn p 17%) | C2 (Sn p 60% and F p 16%) | 0.0749, 0.9948, 0.1624 | 0.0623 | 0.8267 | 0.1349 | allowed |
| 4.025 | V2 (Sn s 36%, F p 32%, Sn p 17% and O p 12%) | C1 (Sn p 61% and F p 16%) | 0.0198, 0.2782, 0.3756 | 0.0209 | 0.2939 | 0.3968 | allowed |
| 4.114 | V2 (Sn s 36%, F p 32%, Sn p 17% and O p 12%) | C2 (Sn p 60% and F p 16%) | 0.0195, 0.2926, 0.2933 | 0.0211 | 0.3159 | 0.3167 | allowed |
| 4.359 | V3 (Sn s 32%, F p 26%, O p 20% and Sn p 17%) | C1 (Sn p 61% and F p 16%) | 0.0200, 0.1237, 0.0413 | 0.0229 | 0.1416 | 0.0472 | allowed |
| 4.448 | V3 (Sn s 32%, F p 26%, O p 20% and Sn p 17%) | C2 (Sn p 60% and F p 16%) | 0.0264, 0.1376, 0.0202 | 0.0308 | 0.1607 | 0.0236 | allowed |
| 4.815 | V1 (Sn s 38%, O p 26%, F p 17% and Sn p 17%) | C3 (Sn p 64%) | 0.2605, 0.0002, 0.1815 | 0.3292 | 0.0003 | 0.2294 | allowed |
| 4.966 | V4 (O p 91%) | C1 (Sn p 61% and F p 16%) | 0.0000, 0.0085, 0.0001 | 0.0001 | 0.0110 | 0.0002 | weak |
| 5.054 | V4 (O p 91%) | C2 (Sn p 60% and F p 16%) | 0.0000, 0.0012, 0.0010 | 0.0000 | 0.0016 | 0.0014 | weak |
| 5.261 | V1 (Sn s 38%, O p 26%, F p 17% and Sn p 17%) | C4 (Sn p 63% and F p 16%) | 0.1090, 0.0006, 0.0123 | 0.1505 | 0.0008 | 0.0169 | allowed |
| 5.734 | V1 (Sn s 38%, O p 26%, F p 17% and Sn p 17%) | C5 (Sn p 62%) | 0.1744, 0.0034, 0.0774 | 0.2624 | 0.0051 | 0.1165 | allowed |
| 5.762 | V2 (Sn s 36%, F p 32%, Sn p 17% and O p 12%) | C3 (Sn p 64%) | 0.0010, 0.0002, 0.0157 | 0.0016 | 0.0003 | 0.0237 | weak |

The lowest transition, at (0, 0, 0.5), goes from Sn s 38%, O p 26%, F p 17% and Sn p 17% to Sn p 61% and F p 16%. It is allowed, with f = 0.832 along y.

#### The spectrum

These are rows of VASP's imaginary part, every 0.1 eV and then every 0.5, on the 6×5×3 mesh, from just under the gap, before any shift.

```
  frequency dependent IMAGINARY DIELECTRIC FUNCTION (independent particle, no local field effects) density-density
     E(ev)      X         Y         Z        XY        YZ        ZX
    2.800000    0.000000    0.000000    0.000000    0.000000    0.000000    0.000000
    2.900000    0.000000    0.000000    0.000000    0.000000    0.000000    0.000000
    3.000000    0.000000    0.000000    0.000000    0.000000    0.000000    0.000000
    3.100000    0.008362    0.106585    0.014458    0.012222   -0.034471   -0.008442
    3.200000    0.082584    0.824817    0.145102    0.050453   -0.198662   -0.088449
    3.300000    0.229478    1.740523    0.431200   -0.017479   -0.222272   -0.269317
    3.400000    0.539377    2.290944    0.744061   -0.018554   -0.190767   -0.525839
    3.500000    0.742125    1.934523    0.999649   -0.098302   -0.046648   -0.685483
    3.600000    0.946412    1.642023    1.298678   -0.048978   -0.068839   -0.861008
    3.700000    1.131089    1.400572    1.537925   -0.018564   -0.077489   -0.999663
    3.800000    1.722606    1.356029    2.956882    0.008367   -0.089832   -1.842995
    3.900000    1.621307    1.374113    2.329980   -0.061880   -0.149860   -1.454130
    4.000000    1.259532    1.311777    1.337724   -0.076550   -0.138028   -0.838274
    4.100000    1.129072    1.616610    1.546153   -0.140149    0.025093   -0.825205
    4.200000    1.025910    2.349792    2.113349    0.016166    0.222535   -1.024043
    4.300000    1.055501    1.764698    1.947105    0.054050   -0.353933   -1.063419
    4.400000    1.074715    3.122804    2.266137   -0.198252    0.455996   -1.072278
    4.500000    2.391055    4.534814    2.450348   -0.993246    0.256988   -1.388231
    4.600000    2.779338    3.608745    2.272859   -0.728803    0.364406   -1.393332
    4.700000    2.742956    3.779445    2.855261    0.083890   -0.386154   -0.171664
    4.800000    2.448596    1.605892    1.875432    0.139776   -0.340337   -1.025537
    4.900000    2.357695    1.766071    1.719062    0.238553   -0.565779   -0.838464
    5.000000    1.941504    1.316611    0.922199    0.461291   -0.210257   -0.382846
    5.100000    1.091456    1.067698    0.697962    0.204421   -0.099824   -0.145105
    5.200000    1.498413    1.043080    0.737163    0.103853    0.034639    0.269712
    5.300000    1.360575    2.408113    1.218749   -0.106417    0.462192    0.233758
    5.400000    2.096558    2.597726    2.223913    0.043129    0.476205    0.656012
    5.500000    1.675002    2.306054    1.732105    0.051717    0.442120    0.318477
    5.600000    1.373887    1.326240    1.754301    0.081167    0.467129    0.450186
    5.700000    2.289421    1.637152    3.502838    0.126678    0.433359    1.207009
    5.800000    1.858500    1.673117    2.606265    0.036849    0.408134    0.480936
    5.900000    2.621569    1.544373    2.157181   -0.308441    0.067006    0.345017
    6.000000    1.731405    1.680262    1.897142   -0.207164    0.256936    0.070174
    6.100000    2.891232    1.646297    3.265157   -0.344712    0.648580   -1.295327
    6.200000    3.565640    2.698043    5.292968   -0.377103    1.383781   -1.841489
    6.300000    4.507539    3.558861    4.584177    0.681043    0.617914    1.812778
    6.400000    2.510737    5.301671    2.862294    1.544887   -0.569206   -0.086012
    6.500000    2.660908    3.287213    2.966473    0.137722   -0.367159    0.605087
    6.600000    3.165415    4.102741    2.706389    0.410918   -0.068521    0.888968
    6.700000    2.831105    3.197399    2.608717    0.398606   -0.117637    0.789141
    6.800000    2.490786    2.893946    2.524363    0.319286   -0.180266    0.547942
    6.900000    2.609855    3.364667    2.169403    0.460666   -0.256443    0.433535
    7.000000    2.320820    2.221039    1.848079    0.160809   -0.182524    0.666138
    7.100000    2.179611    2.209920    1.512944    0.129300   -0.235143    0.707689
    7.200000    1.839669    2.334418    1.389251   -0.081642   -0.029303    0.265034
    7.300000    2.277003    2.556095    2.441557   -0.460787   -0.296084    0.865135
    7.400000    2.588782    2.680354    2.515375   -0.424186   -0.323172    1.008981
    7.500000    2.611174    1.895506    1.918995   -0.270761   -0.322295    0.762806
    7.600000    2.631579    1.826140    1.850955   -0.284691   -0.193634    0.672427
    7.700000    1.978071    1.716550    1.705165   -0.246263   -0.189416    0.438745
    7.800000    1.749457    1.695330    1.654029   -0.151300   -0.212513    0.211121
    7.900000    1.924981    1.601963    1.842756   -0.118960   -0.153967    0.096893
    8.000000    2.186436    1.401456    2.170569   -0.101830   -0.100649    0.293295
    8.100000    2.046237    1.772799    2.465505   -0.010691   -0.055678    0.335588
    8.200000    1.725378    1.786255    2.611929   -0.040109   -0.046917    0.376318
    8.300000    1.789915    1.462029    2.589137   -0.074464    0.023865    0.512024
    8.400000    1.954704    1.671807    2.741755   -0.143404   -0.093169    0.375791
    8.500000    1.895477    1.277687    2.263906   -0.208373   -0.033567    0.341346
    8.600000    1.800413    1.296617    2.150149   -0.074537    0.020579    0.296515
    8.700000    1.699756    1.414522    1.949555   -0.020196   -0.049320    0.251442
    8.800000    2.133338    1.682468    1.970795    0.011735   -0.033068    0.163296
    8.900000    2.239361    1.632918    1.782065   -0.007094   -0.023519    0.061823
    9.000000    1.960629    1.535734    1.559133   -0.023022   -0.002285    0.137551
    9.100000    1.946307    1.550675    1.571109    0.049776    0.000917    0.063745
    9.200000    2.018327    1.625738    1.649885    0.097918    0.033768   -0.090446
    9.300000    2.309412    1.418431    1.697738    0.074369   -0.011867   -0.399096
    9.400000    2.041432    1.551768    1.898657    0.015505    0.044141   -0.337074
    9.500000    1.505269    1.457216    1.677199    0.071820    0.065067    0.085175
    9.600000    1.347206    1.368347    1.507763    0.021317    0.072065    0.035974
    9.700000    1.211258    1.218494    1.250667   -0.005213   -0.001440   -0.024643
    9.800000    1.325137    1.196368    1.259562    0.010193   -0.069513    0.034352
    9.900000    1.256142    1.196021    1.203127    0.012964   -0.026980    0.090233
   10.000000    1.259217    1.207115    1.213373    0.025798   -0.001884    0.063131
   10.100000    1.264880    1.142636    1.236425    0.016589    0.066559    0.050901
   10.200000    1.180786    1.052881    1.220225    0.001675    0.030069    0.007062
   10.300000    1.231129    1.168005    1.233972    0.020233   -0.017393    0.032349
   10.400000    1.113109    1.144016    1.017978    0.036893   -0.049522    0.087808
   10.500000    1.134003    1.120239    0.990435    0.042443   -0.054100    0.131934
   10.600000    1.134570    1.005884    1.006329   -0.007307   -0.035708    0.114233
   10.700000    1.158080    1.183583    1.017571    0.012400   -0.064392    0.073491
   10.800000    1.163116    1.179724    0.981165   -0.007951    0.011956    0.030979
   10.900000    1.069875    1.141317    0.854284    0.005181    0.009273   -0.060246
   11.000000    1.146934    1.226712    0.881789    0.006835    0.084620   -0.031080
   11.100000    1.065684    1.204519    0.913067   -0.038191    0.026308   -0.004509
   11.200000    1.029202    1.219759    0.943683   -0.020477   -0.019762   -0.057435
   11.300000    1.128670    1.310708    0.926578   -0.069191    0.003483    0.052803
   11.400000    0.918899    0.997647    0.773853   -0.039269    0.059662   -0.069465
   11.500000    0.967855    0.901708    0.798446   -0.029794    0.026638   -0.073877
   11.600000    1.069808    0.964171    0.856278   -0.028308    0.021404   -0.082523
   11.700000    1.037870    1.045713    0.883038    0.007246    0.070641   -0.126048
   11.800000    0.972701    0.850367    0.841150   -0.017141    0.012443   -0.090121
   11.900000    0.926681    0.874308    0.826554   -0.004215    0.057399   -0.012488
   12.000000    0.888516    0.912443    0.938980   -0.014004    0.091839   -0.013606
   12.100000    0.852598    0.927272    0.867754   -0.008046    0.063779   -0.025380
   12.200000    0.980005    1.030861    0.856103   -0.032835    0.046478    0.017641
   12.300000    1.027259    0.939241    0.917618   -0.025334    0.066819    0.009557
   12.400000    0.985337    0.966391    0.843780    0.017455    0.048358   -0.046354
   12.500000    0.932738    0.944191    0.851588    0.016714    0.041803   -0.075110
   12.600000    0.991123    1.050995    1.030936   -0.027092    0.074049   -0.136140
   12.700000    1.035827    1.110356    1.070466    0.057576    0.020827   -0.105690
   12.800000    1.222557    1.036165    0.955654    0.103352   -0.022785   -0.053858
   12.900000    1.150350    1.075496    1.011301    0.114660    0.023095   -0.040343
   13.000000    1.161739    0.987530    1.044293    0.003839    0.041117   -0.101133
   13.500000    1.339105    1.037432    1.027527   -0.099969    0.012532   -0.007962
   14.000000    1.201879    1.071731    1.159349    0.002253    0.004454    0.017872
   14.500000    1.242019    1.077522    1.248483    0.000993    0.021589    0.050133
   15.000000    1.056024    1.080159    1.146868    0.025003    0.000622   -0.026593
   15.500000    1.034679    1.131381    1.019037   -0.010528   -0.000269   -0.005866
   16.000000    0.991040    1.118825    1.128338   -0.023317   -0.061746   -0.055336
   16.500000    1.044815    0.998314    1.090898   -0.002380   -0.068060   -0.009659
   17.000000    1.114636    1.065263    1.260924   -0.011510   -0.001332    0.061821
   17.500000    1.140619    1.117020    1.265552   -0.035544   -0.037393   -0.006522
   18.000000    1.106694    1.194384    1.325353   -0.019456    0.063726    0.034889
   18.500000    1.092562    1.272291    1.305875    0.006804   -0.026770    0.040793
   19.000000    1.108837    1.263065    1.195346   -0.036168   -0.038709   -0.014081
   19.500000    1.112998    1.208778    1.158043   -0.023216   -0.021843   -0.019755
   20.000000    1.014098    1.222514    1.085320   -0.007082   -0.013366   -0.034572
   20.500000    0.931531    1.086781    1.135375   -0.003185    0.056417   -0.027391
   21.000000    0.841306    1.012206    0.994285    0.005019   -0.027848   -0.023978
   21.500000    0.782793    0.870391    0.870598    0.024450   -0.008889   -0.005179
   22.000000    0.788420    0.795719    0.855008   -0.013571   -0.016377   -0.002779
   22.500000    0.715019    0.695686    0.734595    0.012090    0.000310   -0.002110
   23.000000    0.657466    0.642663    0.660814   -0.021110    0.027701   -0.009479
   23.500000    0.645479    0.633964    0.637997    0.000824    0.006431    0.003766
   24.000000    0.656228    0.606026    0.579726    0.011134    0.024660   -0.014745
```

Every transition under 30 eV was moved up by the 0.529 eV that brings the gap to HSE06's, with its dipole kept, and ε₁ was found again. That takes the mean static permittivity from 3.10 to 2.96, with principal values from 2.80 to 3.05.

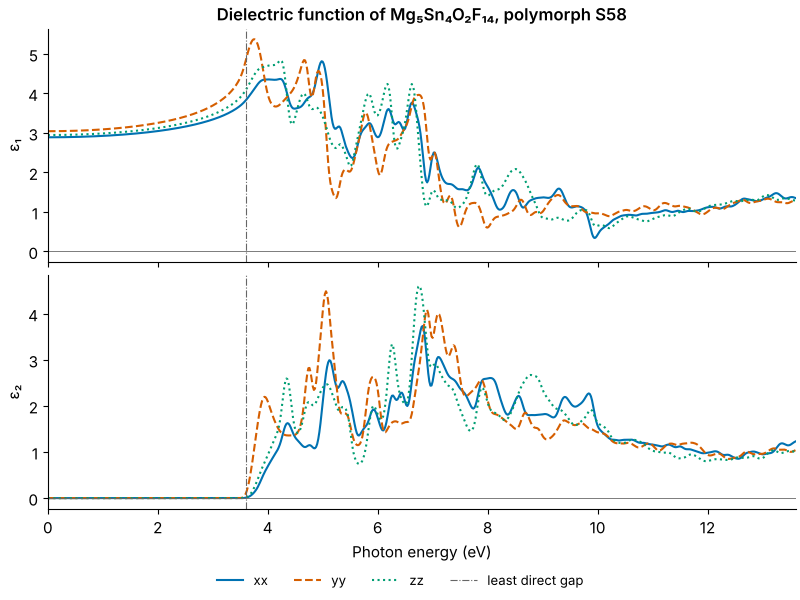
The real (top) and imaginary (bottom) diagonal parts of the dielectric tensor from independent transitions in r²SCAN+rVV10, moved up by 0.53 eV to HSE06's gap, smoothed by 0.05 eV.

The table gives the tensor that results, in the axes above, each value as a mean over 0.02 eV. The complex index is n + ik = √ε, the absorption coefficient is α = 4πk/λ, and the reflectance face on is |(√ε − 1)/(√ε + 1)|². In the table n, k and α are those of the mean of the tensor's diagonal, and R is the mean over its three principal polarisations.

| Energy (eV) | ε₁ xx | ε₁ yy | ε₁ zz | ε₁ xy | ε₁ xz | ε₁ yz | ε₂ xx | ε₂ yy | ε₂ zz | ε₂ xy | ε₂ xz | ε₂ yz | n | k | α (1/µm) | R (%) |
| --- | --- | --- | --- | --- | --- | --- | --- | --- | --- | --- | --- | --- | --- | --- | --- | --- |
| 0.0 | 2.89 | 3.05 | 2.95 | -0.01 | -0.11 | -0.01 | 0.00 | 0.00 | 0.00 | 0.00 | 0.00 | 0.00 | 1.721 | 0.000 | 0.00 | 7.0 |
| 0.5 | 2.90 | 3.06 | 2.96 | -0.01 | -0.11 | -0.01 | 0.00 | 0.00 | 0.00 | 0.00 | 0.00 | 0.00 | 1.724 | 0.000 | 0.00 | 7.1 |
| 1.0 | 2.93 | 3.09 | 2.99 | -0.01 | -0.12 | -0.01 | 0.00 | 0.00 | 0.00 | 0.00 | 0.00 | 0.00 | 1.733 | 0.000 | 0.00 | 7.2 |
| 1.5 | 2.97 | 3.15 | 3.04 | -0.01 | -0.13 | -0.01 | 0.00 | 0.00 | 0.00 | 0.00 | 0.00 | 0.00 | 1.748 | 0.000 | 0.00 | 7.4 |
| 2.0 | 3.05 | 3.26 | 3.12 | -0.01 | -0.16 | -0.02 | 0.00 | 0.00 | 0.00 | 0.00 | 0.00 | 0.00 | 1.773 | 0.000 | 0.00 | 7.8 |
| 2.5 | 3.16 | 3.42 | 3.25 | -0.01 | -0.19 | -0.02 | 0.00 | 0.00 | 0.00 | 0.00 | 0.00 | 0.00 | 1.810 | 0.000 | 0.00 | 8.3 |
| 2.7 | 3.22 | 3.51 | 3.33 | -0.02 | -0.22 | -0.03 | 0.00 | 0.00 | 0.00 | 0.00 | 0.00 | 0.00 | 1.831 | 0.000 | 0.00 | 8.6 |
| 2.8 | 3.26 | 3.56 | 3.37 | -0.02 | -0.23 | -0.03 | 0.00 | 0.00 | 0.00 | 0.00 | 0.00 | 0.00 | 1.843 | 0.000 | 0.00 | 8.8 |
| 2.9 | 3.30 | 3.62 | 3.41 | -0.02 | -0.25 | -0.03 | 0.00 | 0.00 | 0.00 | 0.00 | 0.00 | 0.00 | 1.856 | 0.000 | 0.00 | 9.0 |
| 3.0 | 3.34 | 3.69 | 3.47 | -0.02 | -0.27 | -0.03 | 0.00 | 0.00 | 0.00 | 0.00 | 0.00 | 0.00 | 1.871 | 0.000 | 0.00 | 9.2 |
| 3.1 | 3.39 | 3.78 | 3.52 | -0.02 | -0.29 | -0.04 | 0.00 | 0.00 | 0.00 | 0.00 | 0.00 | 0.00 | 1.888 | 0.000 | 0.00 | 9.4 |
| 3.2 | 3.45 | 3.88 | 3.59 | -0.02 | -0.32 | -0.04 | 0.00 | 0.00 | 0.00 | 0.00 | 0.00 | 0.00 | 1.907 | 0.000 | 0.00 | 9.7 |
| 3.3 | 3.51 | 4.00 | 3.67 | -0.02 | -0.35 | -0.05 | 0.00 | 0.00 | 0.00 | 0.00 | 0.00 | 0.00 | 1.931 | 0.000 | 0.00 | 10.1 |
| 3.4 | 3.59 | 4.16 | 3.77 | -0.02 | -0.40 | -0.06 | 0.00 | 0.00 | 0.00 | 0.00 | 0.00 | 0.00 | 1.959 | 0.000 | 0.00 | 10.5 |
| 3.5 | 3.69 | 4.38 | 3.90 | -0.02 | -0.46 | -0.09 | 0.00 | 0.00 | 0.00 | 0.00 | 0.00 | 0.00 | 1.997 | 0.000 | 0.00 | 11.0 |
| 3.6 | 3.82 | 4.80 | 4.07 | -0.01 | -0.55 | -0.15 | 0.00 | 0.00 | 0.00 | 0.00 | 0.00 | 0.00 | 2.057 | 0.000 | 0.00 | 11.9 |
| 3.7 | 4.00 | 5.35 | 4.34 | -0.04 | -0.70 | -0.17 | 0.05 | 0.57 | 0.08 | 0.06 | -0.05 | -0.17 | 2.137 | 0.055 | 2.06 | 13.0 |
| 3.8 | 4.20 | 5.38 | 4.58 | -0.09 | -0.84 | -0.06 | 0.19 | 1.49 | 0.35 | 0.00 | -0.22 | -0.22 | 2.178 | 0.154 | 5.95 | 13.9 |
| 3.9 | 4.36 | 4.75 | 4.66 | -0.10 | -0.88 | 0.08 | 0.47 | 2.23 | 0.68 | 0.02 | -0.48 | -0.25 | 2.158 | 0.261 | 10.32 | 14.2 |
| 4.0 | 4.36 | 3.87 | 4.70 | -0.09 | -0.83 | 0.12 | 0.69 | 2.14 | 0.93 | -0.08 | -0.64 | -0.08 | 2.097 | 0.298 | 12.08 | 13.7 |
| 4.1 | 4.34 | 3.65 | 4.71 | -0.02 | -0.77 | 0.04 | 0.89 | 1.75 | 1.22 | -0.06 | -0.82 | -0.06 | 2.081 | 0.309 | 12.86 | 13.3 |
| 4.2 | 4.35 | 3.68 | 4.75 | -0.02 | -0.74 | 0.03 | 1.07 | 1.48 | 1.46 | -0.03 | -0.95 | -0.07 | 2.088 | 0.320 | 13.63 | 13.4 |
| 4.3 | 4.39 | 3.83 | 4.95 | -0.04 | -0.80 | 0.02 | 1.63 | 1.37 | 2.79 | -0.01 | -1.73 | -0.07 | 2.143 | 0.450 | 19.62 | 15.0 |
| 4.4 | 3.72 | 3.99 | 3.23 | -0.13 | 0.31 | 0.03 | 1.66 | 1.36 | 2.52 | -0.03 | -1.58 | -0.14 | 1.967 | 0.470 | 20.94 | 14.1 |
| 4.5 | 3.63 | 4.17 | 3.45 | -0.09 | 0.28 | 0.11 | 1.28 | 1.34 | 1.35 | -0.08 | -0.85 | -0.14 | 1.966 | 0.336 | 15.32 | 12.2 |
| 4.6 | 3.63 | 4.59 | 3.92 | -0.10 | 0.11 | 0.28 | 1.18 | 1.50 | 1.44 | -0.11 | -0.81 | -0.08 | 2.040 | 0.336 | 15.69 | 13.1 |
| 4.7 | 3.84 | 4.98 | 3.96 | 0.07 | 0.01 | -0.15 | 1.03 | 2.61 | 2.28 | -0.10 | -0.93 | 0.55 | 2.117 | 0.466 | 22.18 | 15.1 |
| 4.8 | 3.86 | 3.19 | 3.53 | -0.16 | 0.16 | 0.32 | 1.13 | 2.35 | 1.99 | 0.07 | -1.05 | -0.56 | 1.936 | 0.471 | 22.90 | 13.4 |
| 4.9 | 4.42 | 4.91 | 3.74 | -0.42 | 0.24 | 0.46 | 1.03 | 2.93 | 2.19 | -0.19 | -1.07 | 0.45 | 2.141 | 0.478 | 23.74 | 15.7 |
| 5.0 | 4.94 | 4.43 | 3.44 | -0.38 | 0.26 | 0.11 | 2.06 | 4.08 | 2.41 | -0.79 | -1.27 | 0.18 | 2.169 | 0.657 | 33.30 | 17.7 |
| 5.1 | 3.94 | 1.62 | 2.91 | 0.71 | 0.83 | -0.15 | 3.01 | 4.52 | 2.47 | -0.95 | -1.51 | 0.39 | 1.896 | 0.878 | 45.39 | 19.4 |
| 5.2 | 3.03 | 1.75 | 2.94 | 0.93 | 1.43 | -0.62 | 2.30 | 2.81 | 1.72 | 0.03 | -0.45 | -0.01 | 1.734 | 0.657 | 34.62 | 15.5 |
| 5.3 | 3.38 | 1.78 | 2.95 | 0.44 | 0.76 | -0.43 | 2.17 | 1.48 | 1.43 | 0.14 | -0.86 | -0.18 | 1.716 | 0.493 | 26.48 | 10.9 |
| 5.4 | 2.70 | 2.12 | 2.54 | 0.48 | 1.04 | 0.03 | 2.40 | 1.73 | 1.69 | 0.20 | -0.86 | -0.52 | 1.671 | 0.581 | 31.82 | 11.9 |
| 5.5 | 2.33 | 1.76 | 1.63 | 0.14 | 1.67 | 0.80 | 2.10 | 1.49 | 1.27 | 0.50 | -0.57 | -0.35 | 1.485 | 0.545 | 30.40 | 12.4 |
| 5.6 | 2.30 | 2.45 | 2.62 | -0.11 | 1.50 | 0.56 | 1.43 | 1.12 | 0.80 | 0.28 | -0.24 | -0.14 | 1.606 | 0.348 | 19.73 | 9.2 |
| 5.7 | 3.07 | 2.98 | 3.30 | -0.15 | 1.43 | 0.59 | 1.52 | 1.16 | 0.73 | 0.15 | 0.21 | 0.01 | 1.793 | 0.318 | 18.34 | 9.3 |
| 5.8 | 3.12 | 3.70 | 3.96 | -0.12 | 1.15 | 0.66 | 1.60 | 2.31 | 1.14 | -0.07 | 0.30 | 0.41 | 1.944 | 0.433 | 25.43 | 12.0 |
| 5.9 | 3.23 | 2.74 | 3.79 | 0.11 | 0.99 | 0.26 | 2.09 | 2.80 | 2.30 | -0.06 | 0.61 | 0.54 | 1.909 | 0.627 | 37.52 | 13.7 |
| 6.0 | 2.87 | 2.01 | 3.41 | 0.05 | 0.69 | 0.13 | 1.81 | 2.74 | 1.81 | 0.04 | 0.39 | 0.50 | 1.767 | 0.600 | 36.48 | 12.2 |
| 6.1 | 3.20 | 2.30 | 3.91 | 0.09 | 0.87 | 0.11 | 1.33 | 1.21 | 1.60 | 0.02 | 0.33 | 0.42 | 1.812 | 0.380 | 23.48 | 9.8 |
| 6.2 | 3.83 | 2.76 | 4.61 | 0.02 | 1.04 | 0.00 | 1.83 | 1.55 | 2.58 | 0.14 | 0.73 | 0.44 | 1.996 | 0.499 | 31.33 | 13.0 |
| 6.3 | 2.88 | 2.79 | 2.24 | -0.12 | -0.38 | -0.11 | 2.18 | 1.62 | 3.24 | 0.09 | 0.91 | 0.42 | 1.756 | 0.668 | 42.67 | 13.4 |
| 6.4 | 3.51 | 2.82 | 2.76 | -0.16 | -0.08 | -0.23 | 2.30 | 1.53 | 2.12 | -0.21 | 0.30 | 0.13 | 1.823 | 0.543 | 35.23 | 11.8 |
| 6.5 | 2.81 | 3.12 | 3.14 | 0.07 | -0.11 | 0.05 | 1.98 | 1.69 | 1.97 | -0.20 | 0.08 | 0.24 | 1.815 | 0.518 | 34.11 | 11.5 |
| 6.6 | 4.07 | 3.51 | 4.51 | 0.10 | -0.67 | 0.30 | 2.14 | 1.53 | 2.30 | -0.22 | -0.48 | 0.35 | 2.065 | 0.482 | 32.24 | 14.0 |
| 6.7 | 3.58 | 3.97 | 3.90 | 0.59 | 1.11 | -0.22 | 3.06 | 2.51 | 4.49 | -0.45 | -1.80 | 1.25 | 2.109 | 0.794 | 53.95 | 19.5 |
| 6.8 | 3.22 | 4.10 | 1.97 | 1.08 | 2.05 | -0.97 | 3.86 | 3.35 | 4.60 | 0.38 | 1.15 | 0.66 | 2.013 | 0.977 | 67.37 | 22.7 |
| 6.9 | 1.47 | 3.19 | 1.06 | 0.25 | 0.33 | -1.12 | 2.71 | 5.02 | 2.96 | 1.57 | -0.16 | -0.68 | 1.724 | 1.033 | 72.22 | 18.8 |
| 7.0 | 2.79 | 2.77 | 1.78 | -0.57 | 1.21 | -0.37 | 2.22 | 2.75 | 2.74 | 0.33 | 0.37 | -0.37 | 1.731 | 0.742 | 52.64 | 14.5 |
| 7.1 | 2.10 | 1.86 | 1.27 | 0.12 | 0.57 | -0.13 | 3.11 | 4.10 | 2.76 | 0.15 | 0.87 | -0.17 | 1.658 | 1.002 | 72.09 | 17.7 |
| 7.2 | 1.78 | 1.04 | 1.36 | -0.04 | 0.36 | -0.21 | 2.90 | 3.51 | 2.63 | 0.41 | 0.84 | -0.11 | 1.534 | 0.982 | 71.64 | 16.7 |
| 7.3 | 1.69 | 1.48 | 1.39 | -0.07 | 0.26 | -0.19 | 2.61 | 2.84 | 2.39 | 0.31 | 0.58 | -0.23 | 1.508 | 0.867 | 64.13 | 14.2 |
| 7.4 | 1.66 | 0.98 | 1.12 | -0.35 | 0.19 | -0.27 | 2.55 | 3.48 | 2.29 | 0.53 | 0.51 | -0.17 | 1.466 | 0.946 | 70.97 | 15.9 |
| 7.5 | 1.58 | 0.48 | 1.16 | -0.55 | 0.43 | -0.12 | 2.31 | 2.45 | 1.89 | 0.26 | 0.59 | -0.20 | 1.329 | 0.833 | 63.36 | 14.0 |
| 7.6 | 1.52 | 1.09 | 1.26 | -0.47 | 0.19 | -0.13 | 2.27 | 2.15 | 1.58 | 0.12 | 0.77 | -0.23 | 1.354 | 0.739 | 56.95 | 11.2 |
| 7.7 | 1.58 | 1.24 | 1.73 | -0.64 | 0.05 | -0.03 | 1.97 | 2.35 | 1.38 | 0.02 | 0.35 | -0.07 | 1.405 | 0.675 | 52.69 | 10.7 |
| 7.8 | 2.21 | 1.29 | 2.42 | -0.62 | 0.62 | -0.27 | 1.93 | 2.38 | 1.63 | -0.29 | 0.55 | -0.17 | 1.545 | 0.641 | 50.66 | 10.9 |
| 7.9 | 1.87 | 0.96 | 1.74 | -0.17 | 0.03 | -0.10 | 2.69 | 2.68 | 2.56 | -0.51 | 1.11 | -0.33 | 1.513 | 0.874 | 69.98 | 14.4 |
| 8.0 | 1.68 | 0.51 | 1.38 | -0.11 | -0.18 | 0.03 | 2.64 | 2.05 | 2.00 | -0.24 | 0.79 | -0.36 | 1.363 | 0.818 | 66.33 | 13.2 |
| 8.1 | 1.40 | 0.84 | 1.54 | -0.08 | -0.24 | 0.08 | 2.59 | 1.80 | 1.81 | -0.27 | 0.65 | -0.22 | 1.356 | 0.762 | 62.55 | 11.8 |
| 8.2 | 0.95 | 0.86 | 1.53 | -0.01 | -0.46 | 0.06 | 2.23 | 1.82 | 1.82 | -0.26 | 0.57 | -0.20 | 1.297 | 0.754 | 62.68 | 11.9 |
| 8.3 | 1.03 | 0.91 | 1.69 | 0.15 | -0.48 | 0.11 | 1.90 | 1.71 | 1.67 | -0.24 | 0.32 | -0.25 | 1.293 | 0.680 | 57.23 | 10.5 |
| 8.4 | 1.53 | 0.99 | 2.00 | 0.08 | -0.25 | 0.16 | 1.78 | 1.61 | 1.78 | -0.13 | 0.10 | -0.20 | 1.379 | 0.626 | 53.29 | 9.3 |
| 8.5 | 1.58 | 1.04 | 2.11 | 0.09 | -0.05 | 0.16 | 2.10 | 1.46 | 2.05 | -0.14 | 0.29 | -0.09 | 1.418 | 0.659 | 56.77 | 9.9 |
| 8.6 | 1.08 | 1.40 | 2.01 | 0.11 | -0.09 | 0.14 | 2.36 | 1.59 | 2.43 | -0.07 | 0.36 | -0.08 | 1.431 | 0.743 | 64.72 | 11.5 |
| 8.7 | 1.20 | 1.01 | 1.76 | -0.03 | -0.01 | 0.13 | 1.80 | 1.99 | 2.58 | 0.01 | 0.31 | -0.07 | 1.382 | 0.767 | 67.67 | 11.8 |
| 8.8 | 1.31 | 0.88 | 1.35 | -0.01 | -0.10 | 0.12 | 1.83 | 1.56 | 2.68 | -0.10 | 0.48 | 0.01 | 1.328 | 0.763 | 68.05 | 11.4 |
| 8.9 | 1.43 | 1.09 | 1.18 | -0.01 | -0.26 | 0.02 | 1.81 | 1.58 | 2.73 | -0.14 | 0.41 | -0.05 | 1.345 | 0.759 | 68.49 | 11.5 |
| 9.0 | 1.43 | 0.98 | 0.85 | 0.02 | -0.28 | 0.12 | 1.81 | 1.30 | 2.30 | -0.18 | 0.34 | -0.06 | 1.264 | 0.713 | 65.05 | 10.5 |
| 9.1 | 1.35 | 1.24 | 0.85 | 0.15 | -0.30 | 0.08 | 1.81 | 1.26 | 2.16 | -0.11 | 0.29 | 0.03 | 1.272 | 0.685 | 63.16 | 10.0 |
| 9.2 | 1.40 | 1.38 | 0.81 | 0.14 | -0.35 | 0.04 | 1.69 | 1.34 | 1.94 | -0.03 | 0.26 | -0.03 | 1.274 | 0.650 | 60.65 | 9.5 |
| 9.3 | 1.69 | 1.48 | 0.88 | 0.11 | -0.38 | 0.05 | 1.93 | 1.52 | 1.93 | 0.00 | 0.19 | -0.02 | 1.341 | 0.668 | 63.00 | 10.2 |
| 9.4 | 1.34 | 1.21 | 0.77 | 0.07 | -0.36 | 0.09 | 2.27 | 1.73 | 1.85 | 0.02 | 0.11 | -0.05 | 1.294 | 0.753 | 71.74 | 11.6 |
| 9.5 | 1.05 | 1.11 | 0.74 | 0.09 | -0.36 | 0.07 | 2.03 | 1.60 | 1.66 | -0.02 | 0.19 | 0.01 | 1.220 | 0.724 | 69.68 | 10.8 |
| 9.6 | 1.12 | 1.13 | 0.94 | 0.13 | -0.41 | 0.06 | 1.92 | 1.51 | 1.51 | 0.02 | 0.07 | 0.02 | 1.229 | 0.670 | 65.17 | 9.6 |
| 9.7 | 1.10 | 1.08 | 1.03 | 0.07 | -0.47 | 0.08 | 2.03 | 1.65 | 1.65 | 0.09 | -0.02 | 0.03 | 1.254 | 0.708 | 69.58 | 10.6 |
| 9.8 | 1.02 | 0.94 | 1.02 | 0.03 | -0.47 | 0.04 | 2.23 | 1.56 | 1.78 | 0.06 | -0.25 | -0.03 | 1.244 | 0.746 | 74.12 | 11.4 |
| 9.9 | 0.29 | 1.00 | 0.65 | 0.01 | 0.18 | 0.08 | 2.25 | 1.52 | 2.05 | 0.01 | -0.51 | 0.02 | 1.159 | 0.835 | 83.78 | 13.4 |
| 10.0 | 0.47 | 0.99 | 0.70 | 0.01 | 0.10 | 0.09 | 1.49 | 1.40 | 1.59 | 0.07 | 0.05 | 0.02 | 1.090 | 0.685 | 69.38 | 10.2 |
| 10.1 | 0.58 | 0.94 | 0.65 | -0.01 | -0.08 | -0.01 | 1.41 | 1.41 | 1.55 | 0.03 | 0.09 | 0.10 | 1.084 | 0.672 | 68.74 | 9.7 |
| 10.2 | 0.65 | 0.86 | 0.52 | 0.00 | -0.07 | -0.05 | 1.32 | 1.39 | 1.53 | 0.01 | 0.01 | -0.01 | 1.059 | 0.668 | 69.01 | 9.7 |
| 10.3 | 0.84 | 0.95 | 0.69 | 0.01 | -0.03 | -0.01 | 1.29 | 1.23 | 1.27 | 0.01 | 0.06 | -0.07 | 1.081 | 0.586 | 61.16 | 7.5 |
| 10.4 | 0.89 | 1.01 | 0.78 | 0.01 | -0.03 | 0.07 | 1.22 | 1.21 | 1.20 | 0.02 | 0.07 | -0.06 | 1.095 | 0.552 | 58.18 | 6.7 |
| 10.5 | 0.91 | 1.06 | 0.88 | 0.02 | -0.08 | 0.06 | 1.26 | 1.16 | 1.18 | 0.02 | 0.08 | -0.01 | 1.115 | 0.539 | 57.34 | 6.4 |
| 10.6 | 0.92 | 1.00 | 0.87 | -0.01 | -0.08 | 0.07 | 1.27 | 1.21 | 1.28 | 0.04 | 0.05 | 0.04 | 1.118 | 0.561 | 60.31 | 6.9 |
| 10.7 | 0.88 | 1.02 | 0.81 | -0.01 | -0.12 | -0.03 | 1.23 | 1.10 | 1.25 | 0.01 | 0.04 | 0.07 | 1.096 | 0.545 | 59.09 | 6.6 |
| 10.8 | 0.97 | 1.16 | 0.80 | 0.01 | -0.04 | -0.02 | 1.19 | 1.09 | 1.21 | 0.01 | 0.03 | -0.03 | 1.117 | 0.519 | 56.86 | 6.1 |
| 10.9 | 0.93 | 1.13 | 0.73 | -0.01 | -0.04 | 0.00 | 1.16 | 1.20 | 1.11 | 0.05 | 0.09 | -0.05 | 1.097 | 0.526 | 58.15 | 6.2 |
| 11.0 | 0.96 | 1.02 | 0.81 | -0.01 | -0.10 | 0.02 | 1.16 | 1.16 | 1.04 | 0.02 | 0.14 | -0.05 | 1.092 | 0.514 | 57.29 | 5.9 |
| 11.1 | 0.98 | 1.11 | 0.88 | -0.05 | -0.14 | 0.05 | 1.13 | 0.99 | 1.02 | 0.02 | 0.11 | -0.05 | 1.101 | 0.474 | 53.29 | 5.2 |
| 11.2 | 1.05 | 1.26 | 0.93 | -0.01 | -0.19 | 0.05 | 1.09 | 1.08 | 0.95 | 0.00 | 0.06 | -0.06 | 1.136 | 0.456 | 51.77 | 5.0 |
| 11.3 | 1.02 | 1.19 | 0.90 | -0.04 | -0.22 | 0.10 | 1.19 | 1.19 | 1.00 | 0.01 | 0.07 | 0.00 | 1.133 | 0.498 | 57.01 | 5.8 |
| 11.4 | 0.99 | 1.11 | 0.88 | -0.02 | -0.21 | 0.08 | 1.09 | 1.16 | 0.89 | 0.02 | -0.05 | 0.01 | 1.104 | 0.475 | 54.85 | 5.3 |
| 11.5 | 1.03 | 1.20 | 1.03 | -0.03 | -0.14 | 0.09 | 1.20 | 1.16 | 0.87 | 0.00 | -0.02 | 0.06 | 1.144 | 0.469 | 54.71 | 5.1 |
| 11.6 | 1.02 | 1.13 | 1.09 | -0.06 | -0.12 | 0.00 | 1.01 | 1.16 | 0.85 | -0.02 | -0.02 | 0.05 | 1.132 | 0.446 | 52.48 | 4.6 |
| 11.7 | 1.01 | 1.10 | 1.04 | -0.02 | -0.15 | 0.03 | 1.07 | 1.22 | 0.97 | -0.03 | -0.05 | -0.01 | 1.131 | 0.480 | 56.94 | 5.3 |
| 11.8 | 1.06 | 1.03 | 1.00 | -0.03 | -0.09 | 0.06 | 1.01 | 1.17 | 0.91 | -0.06 | -0.05 | 0.01 | 1.115 | 0.462 | 55.24 | 4.8 |
| 11.9 | 1.06 | 0.93 | 1.03 | 0.01 | -0.11 | 0.06 | 0.98 | 1.08 | 0.83 | -0.03 | -0.07 | 0.05 | 1.095 | 0.440 | 53.02 | 4.5 |
| 12.0 | 1.11 | 0.99 | 1.13 | 0.02 | -0.11 | 0.01 | 0.98 | 0.92 | 0.80 | -0.04 | -0.08 | 0.05 | 1.114 | 0.404 | 49.13 | 3.8 |
| 12.1 | 1.16 | 1.12 | 1.18 | 0.03 | -0.07 | 0.04 | 0.99 | 0.94 | 0.84 | -0.03 | -0.10 | 0.02 | 1.147 | 0.404 | 49.55 | 3.9 |
| 12.2 | 1.10 | 1.12 | 1.19 | 0.04 | -0.08 | 0.05 | 1.01 | 0.99 | 0.85 | 0.01 | -0.10 | 0.05 | 1.145 | 0.416 | 51.40 | 4.1 |
| 12.3 | 1.16 | 1.06 | 1.21 | -0.02 | -0.03 | 0.01 | 0.91 | 0.87 | 0.82 | 0.01 | -0.09 | 0.02 | 1.136 | 0.381 | 47.54 | 3.5 |
| 12.4 | 1.12 | 1.18 | 1.24 | 0.01 | -0.01 | 0.05 | 0.96 | 0.84 | 0.82 | -0.03 | -0.02 | 0.03 | 1.151 | 0.380 | 47.77 | 3.5 |
| 12.5 | 1.18 | 1.25 | 1.31 | 0.02 | -0.03 | 0.03 | 0.87 | 0.89 | 0.89 | -0.02 | -0.03 | 0.06 | 1.177 | 0.376 | 47.57 | 3.5 |
| 12.6 | 1.30 | 1.32 | 1.28 | 0.01 | -0.05 | 0.01 | 0.84 | 0.89 | 0.88 | -0.01 | -0.06 | 0.06 | 1.196 | 0.363 | 46.38 | 3.4 |
| 12.7 | 1.32 | 1.28 | 1.29 | 0.00 | -0.02 | 0.00 | 1.01 | 1.07 | 0.88 | -0.02 | -0.02 | 0.06 | 1.209 | 0.408 | 52.52 | 4.2 |
| 12.8 | 1.32 | 1.22 | 1.33 | 0.04 | -0.05 | 0.01 | 1.02 | 0.96 | 0.91 | -0.03 | -0.02 | 0.07 | 1.203 | 0.400 | 51.92 | 4.0 |
| 12.9 | 1.26 | 1.27 | 1.25 | 0.05 | -0.10 | -0.05 | 0.99 | 0.95 | 0.84 | 0.01 | -0.04 | 0.05 | 1.188 | 0.390 | 50.99 | 3.8 |
| 13.0 | 1.30 | 1.28 | 1.37 | 0.02 | -0.08 | -0.03 | 0.92 | 0.93 | 0.83 | 0.02 | -0.06 | 0.04 | 1.206 | 0.371 | 48.95 | 3.6 |
| 13.1 | 1.37 | 1.35 | 1.44 | 0.02 | -0.06 | -0.02 | 0.99 | 1.02 | 1.01 | -0.02 | -0.13 | 0.06 | 1.246 | 0.404 | 53.69 | 4.3 |
| 13.2 | 1.47 | 1.30 | 1.37 | 0.08 | -0.02 | -0.07 | 0.98 | 1.11 | 1.07 | 0.03 | -0.08 | 0.02 | 1.247 | 0.422 | 56.42 | 4.6 |
| 13.3 | 1.48 | 1.25 | 1.31 | 0.05 | 0.03 | -0.03 | 1.19 | 1.03 | 0.96 | 0.08 | -0.07 | -0.03 | 1.236 | 0.429 | 57.85 | 4.6 |
| 13.4 | 1.32 | 1.24 | 1.35 | -0.03 | 0.00 | 0.02 | 1.18 | 1.08 | 1.00 | 0.11 | -0.04 | -0.01 | 1.224 | 0.443 | 60.23 | 4.8 |
| 13.5 | 1.39 | 1.24 | 1.33 | -0.08 | -0.03 | 0.00 | 1.12 | 0.98 | 1.05 | 0.02 | -0.09 | 0.04 | 1.225 | 0.428 | 58.52 | 4.6 |
| 13.6 | 1.33 | 1.31 | 1.30 | -0.01 | 0.05 | -0.03 | 1.25 | 1.07 | 0.99 | -0.02 | -0.09 | 0.04 | 1.230 | 0.448 | 61.75 | 4.9 |
| 14.0 | 1.25 | 1.25 | 1.41 | -0.05 | 0.05 | -0.01 | 1.38 | 1.08 | 1.05 | -0.08 | -0.03 | 0.01 | 1.236 | 0.473 | 67.06 | 5.4 |
| 14.5 | 1.12 | 1.21 | 1.32 | -0.01 | 0.01 | -0.04 | 1.19 | 1.04 | 1.12 | -0.01 | 0.03 | 0.00 | 1.198 | 0.467 | 68.63 | 5.1 |
| 15.0 | 1.03 | 1.21 | 1.27 | 0.03 | 0.00 | 0.00 | 1.29 | 1.10 | 1.25 | 0.00 | 0.03 | 0.02 | 1.196 | 0.507 | 77.10 | 5.9 |
| 15.5 | 0.95 | 1.26 | 1.12 | 0.00 | -0.06 | -0.05 | 0.99 | 0.99 | 1.08 | 0.03 | -0.01 | 0.00 | 1.144 | 0.447 | 70.24 | 4.7 |
| 16.0 | 0.97 | 1.16 | 1.10 | -0.03 | -0.08 | -0.04 | 1.04 | 1.16 | 1.02 | 0.00 | 0.01 | 0.01 | 1.141 | 0.471 | 76.41 | 5.1 |
| 16.5 | 1.05 | 1.01 | 1.21 | 0.00 | -0.01 | -0.02 | 0.97 | 1.09 | 1.05 | -0.03 | -0.05 | -0.06 | 1.140 | 0.455 | 76.16 | 4.8 |
| 17.0 | 1.05 | 1.07 | 1.14 | 0.03 | 0.02 | 0.01 | 1.06 | 1.00 | 1.13 | 0.00 | -0.02 | -0.07 | 1.142 | 0.464 | 80.03 | 4.9 |
| 17.5 | 1.05 | 1.08 | 1.16 | 0.00 | 0.00 | 0.03 | 1.08 | 1.06 | 1.20 | -0.02 | 0.05 | -0.01 | 1.153 | 0.483 | 85.69 | 5.3 |
| 18.0 | 0.93 | 1.08 | 1.08 | -0.02 | -0.03 | 0.02 | 1.17 | 1.11 | 1.26 | -0.03 | 0.01 | -0.03 | 1.140 | 0.518 | 94.56 | 6.0 |
| 18.5 | 0.85 | 1.05 | 0.97 | -0.02 | 0.03 | 0.06 | 1.09 | 1.19 | 1.25 | 0.00 | 0.01 | 0.04 | 1.112 | 0.529 | 99.25 | 6.2 |
| 19.0 | 0.90 | 0.98 | 0.84 | 0.01 | -0.01 | -0.05 | 1.03 | 1.23 | 1.24 | -0.01 | 0.04 | -0.01 | 1.091 | 0.534 | 102.92 | 6.3 |
| 19.5 | 0.83 | 0.86 | 0.71 | 0.00 | -0.01 | -0.01 | 1.09 | 1.24 | 1.18 | -0.04 | -0.04 | -0.03 | 1.053 | 0.556 | 109.86 | 6.9 |
| 20.0 | 0.81 | 0.75 | 0.69 | -0.01 | -0.02 | 0.02 | 1.09 | 1.21 | 1.13 | -0.01 | -0.01 | -0.02 | 1.030 | 0.555 | 112.54 | 7.0 |
| 20.5 | 0.57 | 0.63 | 0.64 | 0.03 | -0.03 | 0.03 | 1.04 | 1.21 | 1.08 | -0.01 | -0.02 | 0.00 | 0.971 | 0.572 | 118.93 | 7.8 |
| 21.0 | 0.57 | 0.51 | 0.62 | 0.01 | -0.02 | 0.01 | 0.90 | 1.06 | 1.08 | 0.00 | -0.04 | 0.06 | 0.929 | 0.546 | 116.12 | 7.5 |
| 21.5 | 0.54 | 0.42 | 0.45 | -0.04 | -0.01 | 0.02 | 0.87 | 1.04 | 1.01 | 0.01 | -0.03 | -0.05 | 0.880 | 0.553 | 120.53 | 8.4 |
| 22.0 | 0.57 | 0.35 | 0.46 | 0.00 | 0.00 | 0.04 | 0.79 | 0.89 | 0.87 | 0.03 | 0.00 | -0.02 | 0.843 | 0.503 | 112.12 | 7.7 |
| 22.5 | 0.56 | 0.39 | 0.46 | -0.02 | 0.01 | 0.00 | 0.77 | 0.78 | 0.83 | -0.02 | 0.00 | -0.01 | 0.835 | 0.475 | 108.22 | 7.1 |
| 23.0 | 0.52 | 0.41 | 0.42 | 0.00 | -0.01 | 0.02 | 0.73 | 0.70 | 0.74 | 0.01 | 0.00 | 0.00 | 0.806 | 0.448 | 104.55 | 6.9 |
| 23.5 | 0.53 | 0.47 | 0.43 | -0.01 | -0.01 | 0.03 | 0.67 | 0.65 | 0.68 | -0.02 | -0.01 | 0.02 | 0.804 | 0.414 | 98.59 | 6.2 |
| 24.0 | 0.58 | 0.50 | 0.47 | 0.01 | -0.01 | 0.02 | 0.65 | 0.63 | 0.64 | 0.00 | 0.00 | 0.01 | 0.817 | 0.391 | 95.17 | 5.5 |
| 24.5 | 0.61 | 0.52 | 0.50 | 0.02 | -0.01 | 0.01 | 0.66 | 0.61 | 0.59 | 0.01 | -0.01 | 0.03 | 0.826 | 0.375 | 93.21 | 5.0 |
| 25.0 | 0.55 | 0.50 | 0.50 | 0.02 | 0.00 | 0.00 | 0.74 | 0.75 | 0.68 | 0.00 | -0.02 | 0.02 | 0.838 | 0.432 | 109.53 | 6.0 |

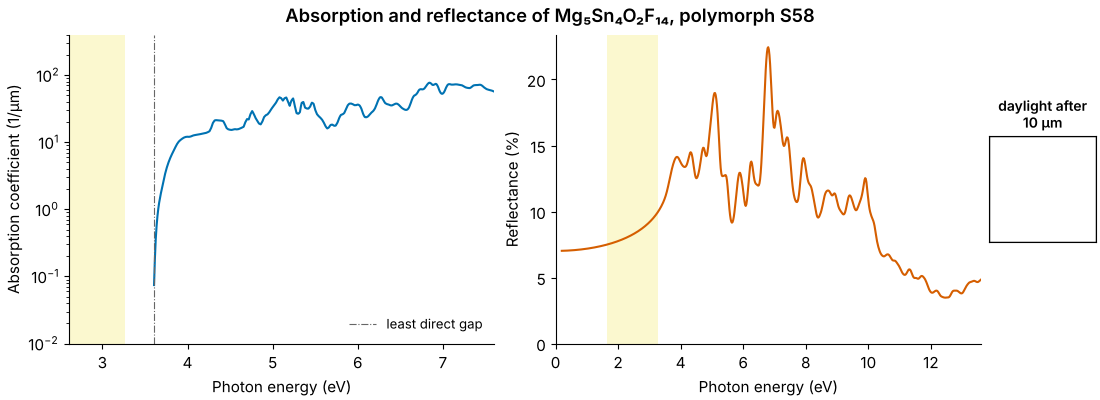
The absorption coefficient of the mean permittivity (left), and the reflectance face on as a mean over polarisations, smoothed by 0.05 eV (middle), moved up by 0.53 eV to HSE06's gap. Yellow marks the visible range. The square is the colour of daylight after 10 µm of the crystal, with no loss to reflection.

Daylight that has passed 10 µm of the crystal has the CIELAB coordinates L* 100, a* 0, b* 0, which is colourless. With no shift it has L* 100, a* 0, b* 0, which is colourless. Daylight and the eye are the CIE's standards, D65 and the observer of 1931. Excitons, which are left out, absorb below the gap, and so could colour it.

These are the most prominent peaks of the mean ε₂ between bands below 14 eV, after smoothing by 0.1 eV. The shares are those of the transitions within 0.25 eV of each, by the shells on which they start and end.

| Energy (eV) | ε₂ | Largest shares |
| --- | --- | --- |
| 5.08 | 2.91 | Sn s → Sn p 16%, O p → Sn p 14% and F p → Sn p 12% |
| 6.82 | 3.53 | F p → Sn p 22%, Sn s → Sn p 16% and O p → Sn p 13% |
| 7.92 | 2.33 | F p → Sn p 27%, Sn s → Sn p 12% and O p → Sn p 11% |

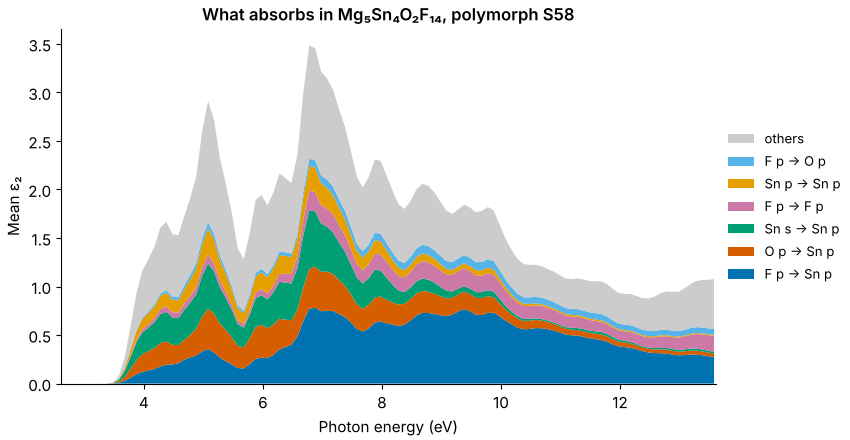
The mean ε₂, moved up by 0.53 eV to HSE06's gap, smoothed by 0.1 eV and split by the shells on which its transitions start and end. The shares are those at the coarser mesh's points, by the states' weights in the atoms' spheres.

#### Energy loss and films

A fast electron loses energy in proportion to −Im(1/ε), which peaks at a plasmon, where ε₁ passes through zero. A peak at which ε₁ stays far from zero comes from transitions between bands, and the main plasmon can lie above the range shown. Local fields, which are left out, move such peaks, and transitions above 30 eV count here only by their static part. The curve is highest near the end of its range, and isn't reliable there, since local fields can damp such a rise strongly and the calculated bands are running out.

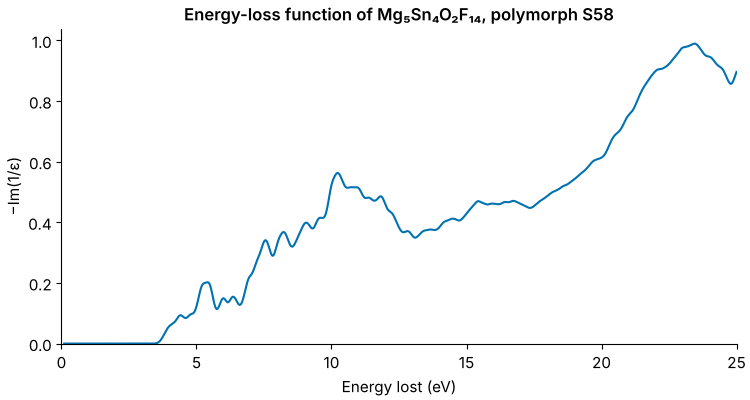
The loss function of the mean permittivity, as fast electrons would see it at small angles, moved up by 0.53 eV to HSE06's gap, smoothed by 0.1 eV.

| Peak (eV) | −Im(1/ε) | ε₁ there | ε₂ there |
| --- | --- | --- | --- |
| 10.22 | 0.56 | 0.66 | 1.30 |
| 23.44 | 0.99 | 0.46 | 0.68 |

A free-standing film of thickness d passes the share |(1 − r²) e^(iδ) / (1 − r² e^(2iδ))|² of the light, with r = (√ε − 1)/(√ε + 1) and δ = 2π √ε d/λ. The table gives it in %, for the mean permittivity.

| Wavelength (nm) | 50 nm | 200 nm | 1000 nm |
| --- | --- | --- | --- |
| 193 | 14.1 | 0.1 | 0.0 |
| 248 | 15.2 | 0.1 | 0.0 |
| 355 | 65.1 | 78.6 | 80.3 |
| 405 | 69.0 | 92.2 | 78.0 |
| 486 | 74.6 | 71.5 | 71.6 |
| 589 | 80.3 | 87.9 | 99.4 |
| 656 | 83.2 | 98.0 | 76.0 |
| 1064 | 92.5 | 79.0 | 84.4 |
| 1550 | 96.3 | 75.7 | 87.4 |
| 2500 | 98.5 | 84.0 | 78.0 |

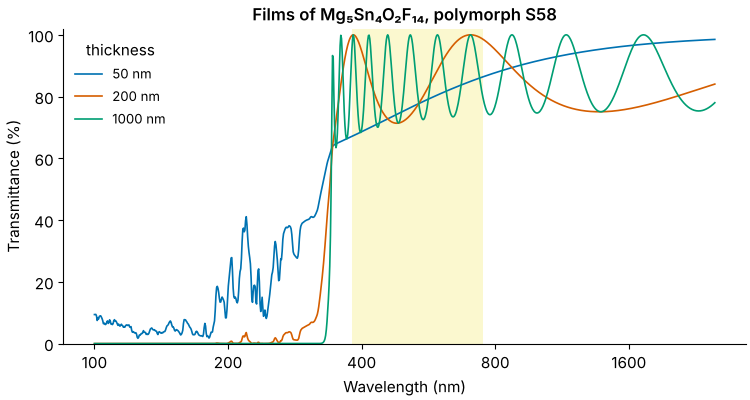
The transmittance of free-standing films of fine grains, with their interference fringes, moved up by 0.53 eV to HSE06's gap. Yellow marks the visible range.

#### Refractive index

Under the gap the principal indices are the roots of the tensor's eigenvalues, and the birefringence is the greatest less the least. The lattice's part, which lowers the index in the infrared, is left out.

| Wavelength (nm) | Least | Middle | Greatest | Mean | Birefringence |
| --- | --- | --- | --- | --- | --- |
| 355 | 1.820 | 2.056 | 2.094 | 1.990 | 0.274 |
| 405 | 1.773 | 1.928 | 1.937 | 1.879 | 0.164 |
| 486 | 1.737 | 1.850 | 1.856 | 1.814 | 0.119 |
| 589 | 1.715 | 1.809 | 1.813 | 1.779 | 0.098 |
| 656 | 1.706 | 1.794 | 1.798 | 1.766 | 0.092 |
| 1064 | 1.686 | 1.760 | 1.764 | 1.737 | 0.078 |
| 1550 | 1.680 | 1.750 | 1.754 | 1.728 | 0.074 |
| 2500 | 1.677 | 1.745 | 1.749 | 1.723 | 0.072 |
| 5000 | 1.675 | 1.742 | 1.746 | 1.721 | 0.071 |

The Abbe number is (n₅₈₉ − 1)/(n₄₈₆ − n₆₅₆) = 0.7788/0.04835 = 16. Infrared phonons and excitons, which are missing, would both lower it.

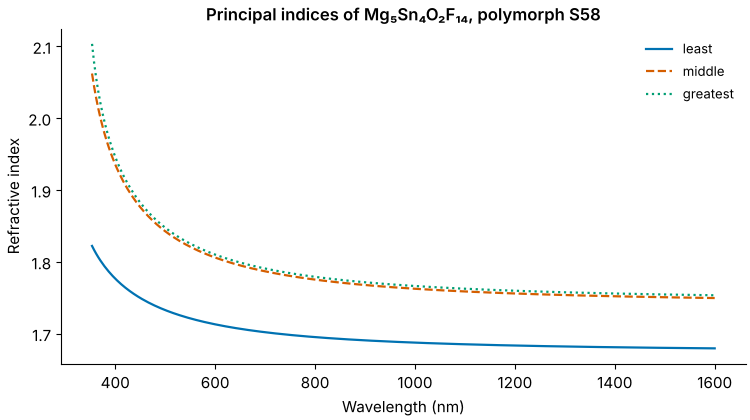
The three principal refractive indices where the crystal doesn't absorb by direct transitions, moved up by 0.53 eV to HSE06's gap. The lattice's part is left out.

Up to 2.71 eV the mean permittivity fits Sellmeier's form n² = 1.9821 + 0.9797 λ²/(λ² − 0.05992), with λ in µm, and misses by 2.7e-04 as a root mean square. From it come the group index, n − λ dn/dλ, and the dispersion of the group velocity, λ³/(2πc²) d²n/dλ². The lattice's part, which turns the dispersion negative in the infrared, is left out.

| Wavelength (nm) | Index | Group index | Dispersion (fs²/mm) |
| --- | --- | --- | --- |
| 486 | 1.815 | 2.061 | 894 |
| 589 | 1.779 | 1.918 | 544 |
| 656 | 1.766 | 1.871 | 434 |
| 1064 | 1.737 | 1.770 | 201 |
| 1550 | 1.728 | 1.743 | 126 |
| 2500 | 1.724 | 1.729 | 75 |

#### Excitons

The gap is indirect, so this is the exciton between the two band edges, and not the one that light makes directly. The band structure's run gave the edges' curvatures along x, y and z, as inverse masses in units of the free electron's: 0.493, 0.997, 0.010 for holes and 0.913, 0.903, 0.168 for electrons. Their means are 0.500 and 0.661, so the reduced mass is μ = 1/(0.500 + 0.661) = 0.861. With the electronic permittivity ε = 2.96, the hydrogen model binds an exciton by 13.606 eV × μ/ε² = 1336 meV, at a radius of 0.529 Å × ε/μ = 1.8 Å. That radius is under 8 Å, the least at which the model is trusted here, so the number only says that the exciton is tightly bound.

#### As a solar absorber

A film of thickness d with a mirror behind it absorbs the share 1 − exp(−2αd) of each energy in the standard spectrum AM1.5G (ASTM G173, 1000 W/m²), which gives its short-circuit current J. Its dark current is taken as the emission of a perfect absorber with its gap of 3.6053 eV, without spin–orbit coupling, at 300 K: J₀ = 2πq (kT)³ (x² + 2x + 2) exp(−x)/(h³c²) = 1.47e-54 mA/cm², with q the electron's charge and x the gap over kT. So a weak edge lowers the current, and isn't allowed to raise the open-circuit voltage, V = kT ln(J/J₀ + 1)/q. The efficiency is the greatest power on the diode's curve, J × V × the fill factor, over the sunlight's. All the sunlight above the gap would give 0.3 mA/cm² and 0.9%, which is Shockley and Queisser's limit. Defects, reflection and transport are left out.

| Thickness (nm) | J (mA/cm²) | Share of the light above the gap (%) | V (V) | Fill factor | Efficiency (%) |
| --- | --- | --- | --- | --- | --- |
| 50 | 0.09 | 31 | 3.142 | 0.953 | 0.3 |
| 100 | 0.14 | 47 | 3.153 | 0.953 | 0.4 |
| 200 | 0.19 | 64 | 3.161 | 0.953 | 0.6 |
| 500 | 0.23 | 81 | 3.167 | 0.953 | 0.7 |
| 1000 | 0.26 | 89 | 3.170 | 0.953 | 0.8 |
| 2000 | 0.27 | 94 | 3.171 | 0.953 | 0.8 |
| 5000 | 0.28 | 98 | 3.172 | 0.953 | 0.9 |

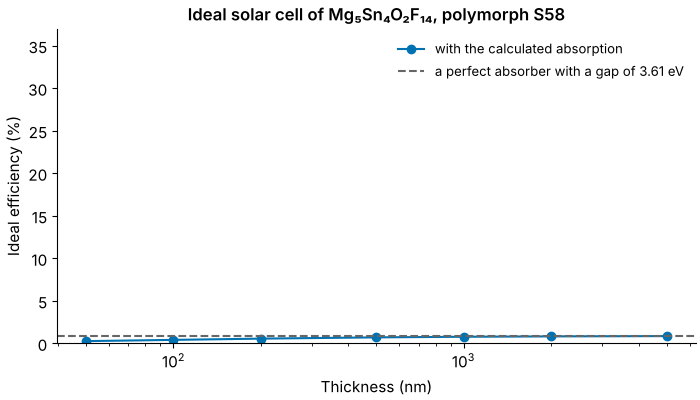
An ideal solar cell's efficiency against the film's thickness, with two passes of the light and a perfect absorber's dark current.

#### Error bars

Each value was found again from the coarser mesh's spectrum, and with the gap raised by its own error bar. Its error bar is the root of the sum of the two changes' squares. That covers the sampling of the Brillouin zone alone. The last column has each value with r²SCAN+rVV10's own gap, and so shows how much it hangs on the functional. Neither covers excitons, local fields or the lattice's motion.

|  | Finer mesh | Coarser mesh | Gap raised by its error bar | ± | With no shift |
| --- | --- | --- | --- | --- | --- |
| Mean electronic permittivity after the shift | 2.962 | 2.956 | 2.958 | 0.006 | 3.105 |
| Least principal permittivity | 2.804 | 2.799 | 2.802 | 0.006 | 2.919 |
| Greatest principal permittivity | 3.047 | 3.040 | 3.044 | 0.007 | 3.204 |
| Mean index at 589 nm | 1.7788 | 1.7762 | 1.7775 | 0.0029 | 1.8434 |
| Birefringence at 589 nm without local fields | 0.0984 | 0.0971 | 0.0979 | 0.0014 | 0.1268 |
| Abbe number | 16.1 | 16.4 | 16.2 | 0.3 | 11.0 |
| Energy at which absorption first reaches 1 per µm (eV) | 3.656 | 3.676 | 3.668 | 0.024 | 3.134 |
| Absorption 0.5 eV above the least direct gap (1/µm) | 12.90 | 15.08 | 12.94 | 2.19 | 11.16 |
| Absorption 1 eV above the least direct gap (1/µm) | 15.81 | 13.08 | 15.83 | 2.73 | 13.89 |
| Ideal solar efficiency of a 500 nm film (%) | 0.71 | 0.65 | 0.66 | 0.07 | 3.22 |
| Ideal solar efficiency of a 2 µm film (%) | 0.82 | 0.80 | 0.78 | 0.05 | 3.53 |
| Solar limit of a perfect absorber with the same gap (%) | 0.88 | 0.88 | 0.83 | 0.04 | 3.74 |
| Reflectance at 589 nm (%) | 7.86 | 7.82 | 7.84 | 0.04 | 8.80 |

The error bar of HSE06's gaps is the 0.0127 eV between its two meshes, and covers the mesh alone.

#### Limits

The shift rests on HSE06. Another hybrid can give another gap, which the error bars don't cover.

The exciton's radius is too small for the hydrogen model, so its binding is only a rough size.

Local fields differ between the axes, so they can change the birefringence by far more than its error bar here. A self-consistent response to a field includes them, and this spectrum doesn't.



Further known sources of error: the limited number of empty bands.

## Carrier masses of Mg5Sn4O2F14 (S58)

The bands are VASP's, in r²SCAN, with a Hubbard U where the polymorph has one.

The values are those of state S58, which stands for the polymorph.

### The bands

The cell, in Å, is the one relaxed in r²SCAN+rVV10, with 25 atoms. Tensors below are in its Cartesian frame, directions in square brackets are the nearest short multiples of its vectors, within 8°, and k-points are fractions of its reciprocal vectors.

```
    4.9957    -0.0045    -0.0028
    0.0920     5.4234     0.0059
    0.1761     0.2521    12.5699
```

The density was found in r²SCAN without spin–orbit coupling, in VASP, with plane waves to 500 eV on a 5×5×2 mesh. rVV10, which serves the forces, is left out.

VASP printed these iterations, with the energy, its change and the residuals:

```
       N       E                     dE             d eps       ncg     rms          rms(c)
DAV:   1    -0.251372420066E+03   -0.25137E+03   -0.39664E+00 10504   0.262E+01    0.167E+00
DAV:   2    -0.251374240602E+03   -0.18205E-02   -0.58233E-01 11184   0.925E+00    0.951E-01
DAV:   3    -0.251383612021E+03   -0.93714E-02   -0.12142E-01 11528   0.364E+00    0.640E-01
DAV:   4    -0.251385994536E+03   -0.23825E-02   -0.14331E-02 11512   0.164E+00    0.437E-01
DAV:   5    -0.251385610650E+03    0.38389E-03   -0.12573E-02  9960   0.135E+00    0.930E-02
DAV:   6    -0.251385950717E+03   -0.34007E-03   -0.22765E-03  9184   0.482E-01    0.479E-02
DAV:   7    -0.251385667769E+03    0.28295E-03   -0.43162E-04  6680   0.244E-01    0.273E-02
DAV:   8    -0.251385352436E+03    0.31533E-03   -0.73767E-04  8040   0.328E-01    0.336E-02
DAV:   9    -0.251385385328E+03   -0.32892E-04   -0.87594E-05  4832   0.176E-01    0.233E-02
DAV:  10    -0.251385398814E+03   -0.13486E-04   -0.75470E-05  4280   0.213E-01    0.107E-02
DAV:  11    -0.251385418294E+03   -0.19479E-04   -0.60564E-05  4056   0.143E-01    0.754E-03
DAV:  12    -0.251385423907E+03   -0.56133E-05   -0.46358E-05  4056   0.156E-01    0.674E-03
DAV:  13    -0.251385442394E+03   -0.18487E-04   -0.35688E-05  4056   0.128E-01    0.332E-03
DAV:  14    -0.251385449341E+03   -0.69468E-05   -0.28516E-05  4056   0.117E-01    0.186E-03
DAV:  15    -0.251385450947E+03   -0.16063E-05   -0.27359E-05  4056   0.849E-02
   1 F= -.25138545E+03 E0= -.25138545E+03  d E =-.436861E-28
```

Transport needs the bands' slopes within a few kT of each edge, which a uniform mesh smooths over where a valley is narrow. So the levels were found on an 8×8×4 mesh, and its spacing was then halved, up to three times, wherever a band bends sharply near an edge. That gave 158 distinct k-points, 132 of them on the uniform mesh. 4 valence and 3 conduction bands come within 1.2 eV of the edges, and BoltzTraP2 fitted each by a Fourier series that reaches 93 Å in real space. The density, the levels and the fit took 1208 s on 16 CPUs (AMD EPYC).

These are the levels in eV that VASP returned at the 155 k-points that come nearest to either edge, with the nearest first. V1 is the highest valence level and C1 the lowest conduction level.

| k | V3 | V2 | V1 | C1 | C2 | C3 |
| --- | --- | --- | --- | --- | --- | --- |
| (0, 0, 0.5) | 0.7850 | 1.1133 | 2.0621 | 5.1683 | 5.2575 | 6.9147 |
| (0, 0, 0) | 0.9233 | 1.0016 | 2.0635 | 5.1812 | 5.2826 | 6.7257 |
| (0, 0, 0.125) | 0.8890 | 1.0322 | 2.0633 | 5.1796 | 5.2784 | 6.7487 |
| (0, 0, 0.25) | 0.8377 | 1.0742 | 2.0628 | 5.1754 | 5.2689 | 6.8089 |
| (0, 0, 0.375) | 0.7992 | 1.1032 | 2.0623 | 5.1705 | 5.2606 | 6.8799 |
| (0.062, 0, 0) | 0.9260 | 1.0077 | 2.0516 | 5.2020 | 5.3045 | 6.7069 |
| (0.062, 0, −0.125) | 0.8918 | 1.0388 | 2.0515 | 5.1990 | 5.2985 | 6.7428 |
| (0.062, 0, 0.125) | 0.8972 | 1.0323 | 2.0512 | 5.2018 | 5.3031 | 6.7112 |
| (0.062, 0, −0.25) | 0.8436 | 1.0783 | 2.0511 | 5.1940 | 5.2898 | 6.8039 |
| (0.062, 0, 0.25) | 0.8482 | 1.0724 | 2.0506 | 5.1985 | 5.2955 | 6.7537 |
| (0.062, 0, −0.375) | 0.8080 | 1.1047 | 2.0505 | 5.1898 | 5.2836 | 6.8576 |
| (0.062, 0, 0.375) | 0.8104 | 1.1012 | 2.0502 | 5.1933 | 5.2871 | 6.8158 |
| (0.062, 0, 0.5) | 0.7955 | 1.1127 | 2.0502 | 5.1894 | 5.2825 | 6.8630 |
| (0, 0.062, 0.5) | 0.8030 | 1.1166 | 2.0431 | 5.1862 | 5.2728 | 6.9385 |
| (0, 0.062, 0.375) | 0.8197 | 1.1043 | 2.0431 | 5.1872 | 5.2774 | 6.9011 |
| (0, 0.062, 0) | 0.9349 | 1.0094 | 2.0442 | 5.1979 | 5.2981 | 6.7522 |
| (0, 0.062, −0.125) | 0.8960 | 1.0441 | 2.0442 | 5.1974 | 5.2925 | 6.7770 |
| (0, 0.062, 0.125) | 0.9086 | 1.0329 | 2.0439 | 5.1955 | 5.2952 | 6.7726 |
| (0, 0.062, −0.25) | 0.8477 | 1.0836 | 2.0439 | 5.1940 | 5.2825 | 6.8376 |
| (0, 0.062, 0.25) | 0.8589 | 1.0743 | 2.0435 | 5.1913 | 5.2863 | 6.8306 |
| (0, 0.062, −0.375) | 0.8133 | 1.1093 | 2.0434 | 5.1892 | 5.2746 | 6.9070 |
| (0.062, 0.062, −0.125) | 0.8985 | 1.0509 | 2.0359 | 5.2251 | 5.3010 | 6.7692 |
| (0.062, 0.062, 0) | 0.9360 | 1.0169 | 2.0357 | 5.2266 | 5.3085 | 6.7319 |
| (0.062, 0.062, −0.25) | 0.8531 | 1.0878 | 2.0356 | 5.2213 | 5.2915 | 6.8296 |
| (0.062, 0.062, 0.125) | 0.9154 | 1.0344 | 2.0353 | 5.2256 | 5.3084 | 6.7337 |
| (0.062, 0.062, −0.375) | 0.8213 | 1.1112 | 2.0350 | 5.2172 | 5.2857 | 6.8802 |
| (0.062, 0.062, 0.25) | 0.8681 | 1.0734 | 2.0347 | 5.2225 | 5.3011 | 6.7734 |
| (0.062, 0.062, 0.5) | 0.8125 | 1.1164 | 2.0345 | 5.2160 | 5.2858 | 6.8819 |
| (0.062, 0.062, 0.375) | 0.8297 | 1.1031 | 2.0344 | 5.2185 | 5.2918 | 6.8338 |
| (0.125, 0, 0) | 0.9228 | 1.0347 | 2.0134 | 5.2603 | 5.3701 | 6.6602 |
| (0.125, 0, −0.25) | 0.8584 | 1.0894 | 2.0131 | 5.2505 | 5.3584 | 6.7406 |
| (0.125, 0, 0.25) | 0.8666 | 1.0784 | 2.0123 | 5.2597 | 5.3669 | 6.6713 |
| (0.125, 0, 0.5) | 0.8198 | 1.1150 | 2.0120 | 5.2497 | 5.3556 | 6.7531 |
| (0, 0.125, 0.5) | 0.8502 | 1.1233 | 1.9947 | 5.2356 | 5.3173 | 7.0015 |
| (0, 0.125, −0.25) | 0.8831 | 1.0989 | 1.9954 | 5.2423 | 5.3265 | 6.9092 |
| (0, 0.125, 0) | 0.9620 | 1.0318 | 1.9952 | 5.2439 | 5.3430 | 6.8264 |
| (0, 0.125, 0.25) | 0.9039 | 1.0819 | 1.9944 | 5.2383 | 5.3321 | 6.8974 |
| (0.125, 0.125, −0.25) | 0.9015 | 1.1174 | 1.9673 | 5.3349 | 5.3716 | 6.8168 |
| (0.125, 0.125, 0) | 0.9591 | 1.0695 | 1.9672 | 5.3368 | 5.3890 | 6.7426 |
| (0.125, 0.125, 0.5) | 0.8777 | 1.1323 | 1.9662 | 5.3337 | 5.3701 | 6.8170 |
| (0.125, 0.125, 0.25) | 0.9241 | 1.0958 | 1.9660 | 5.3360 | 5.3869 | 6.7435 |
| (0, 0.5, 0.5) | 0.6666 | 1.2941 | 1.9617 | 5.4945 | 5.7677 | 7.1554 |
| (0, 0.5, 0.25) | 0.6644 | 1.2953 | 1.9604 | 5.5017 | 5.7748 | 7.1583 |
| (0, 0.5, 0) | 0.6620 | 1.2964 | 1.9590 | 5.5090 | 5.7818 | 7.1583 |
| (0.125, −0.125, −0.25) | 0.9135 | 1.1076 | 1.9515 | 5.2743 | 5.4435 | 6.8377 |
| (0.125, −0.125, 0.5) | 0.8742 | 1.1355 | 1.9510 | 5.2749 | 5.4383 | 6.8565 |
| (0.125, −0.125, 0) | 0.9514 | 1.0750 | 1.9523 | 5.2826 | 5.4545 | 6.7618 |
| (0.125, −0.125, 0.25) | 0.9015 | 1.1138 | 1.9518 | 5.2833 | 5.4489 | 6.7777 |
| (0, 0.375, 0.5) | 0.7866 | 1.2448 | 1.9260 | 5.4660 | 5.6796 | 7.1471 |
| (0, 0.375, −0.25) | 0.7831 | 1.2470 | 1.9257 | 5.4706 | 5.6884 | 7.1703 |
| (0, 0.375, 0.25) | 0.7865 | 1.2476 | 1.9238 | 5.4711 | 5.6875 | 7.1412 |
| (0, 0.375, 0) | 0.7830 | 1.2497 | 1.9235 | 5.4756 | 5.6966 | 7.1565 |
| (0.125, 0.5, 0.5) | 0.7483 | 1.3088 | 1.9228 | 5.5780 | 5.8120 | 6.9562 |
| (0.125, 0.5, 0.25) | 0.7464 | 1.3090 | 1.9225 | 5.5819 | 5.8205 | 6.9788 |
| (0.125, 0.5, −0.25) | 0.7468 | 1.3102 | 1.9214 | 5.5845 | 5.8130 | 6.9523 |
| (0.125, 0.5, 0) | 0.7449 | 1.3104 | 1.9211 | 5.5884 | 5.8215 | 6.9748 |
| (0, 0.25, −0.25) | 0.9289 | 1.1460 | 1.9056 | 5.3732 | 5.4932 | 7.0974 |
| (0, 0.25, 0.5) | 0.9261 | 1.1467 | 1.9051 | 5.3710 | 5.4823 | 7.1390 |
| (0, 0.25, 0) | 0.9487 | 1.1341 | 1.9035 | 5.3748 | 5.5057 | 7.0491 |
| (0, 0.25, 0.25) | 0.9458 | 1.1350 | 1.9031 | 5.3728 | 5.4942 | 7.0901 |
| (0.125, −0.375, 0.25) | 0.8253 | 1.2729 | 1.8934 | 5.5239 | 5.7514 | 7.0426 |
| (0.125, −0.375, 0.5) | 0.8287 | 1.2722 | 1.8926 | 5.5225 | 5.7400 | 7.0196 |
| (0.125, 0.375, 0.5) | 0.8661 | 1.2594 | 1.8918 | 5.5378 | 5.7346 | 6.9385 |
| (0.125, −0.375, 0) | 0.8261 | 1.2750 | 1.8915 | 5.5272 | 5.7541 | 7.0299 |
| (0.125, 0.375, −0.25) | 0.8641 | 1.2615 | 1.8912 | 5.5429 | 5.7360 | 6.9509 |
| (0.125, 0.375, 0.25) | 0.8665 | 1.2608 | 1.8907 | 5.5414 | 5.7432 | 6.9522 |
| (0.125, −0.375, −0.25) | 0.8295 | 1.2743 | 1.8907 | 5.5258 | 5.7425 | 7.0103 |
| (0.125, 0.375, 0) | 0.8645 | 1.2630 | 1.8902 | 5.5464 | 5.7448 | 6.9656 |
| (0.125, 0.25, −0.25) | 0.9638 | 1.1716 | 1.8851 | 5.4308 | 5.5518 | 6.9327 |
| (0.125, 0.25, 0.5) | 0.9601 | 1.1722 | 1.8844 | 5.4292 | 5.5493 | 6.9208 |
| (0.125, 0.25, 0) | 0.9823 | 1.1595 | 1.8839 | 5.4339 | 5.5633 | 6.8994 |
| (0.125, 0.25, 0.25) | 0.9785 | 1.1604 | 1.8834 | 5.4325 | 5.5606 | 6.8896 |
| (0.125, −0.25, 0.25) | 0.9330 | 1.1842 | 1.8769 | 5.3984 | 5.5932 | 6.9803 |
| (0.125, −0.25, 0) | 0.9485 | 1.1759 | 1.8757 | 5.3986 | 5.5978 | 6.9709 |
| (0.125, −0.25, 0.5) | 0.9314 | 1.1857 | 1.8757 | 5.3951 | 5.5814 | 7.0249 |
| (0.125, −0.25, −0.25) | 0.9468 | 1.1776 | 1.8745 | 5.3953 | 5.5858 | 7.0160 |
| (0.25, 0.125, −0.25) | 0.9065 | 1.1866 | 1.8353 | 5.5093 | 5.5513 | 6.6663 |
| (0.25, 0.125, 0) | 0.9282 | 1.1714 | 1.8352 | 5.5107 | 5.5577 | 6.6446 |
| (0.25, 0.125, 0.5) | 0.8977 | 1.1882 | 1.8345 | 5.5100 | 5.5575 | 6.6448 |
| (0.25, 0.125, 0.25) | 0.9190 | 1.1734 | 1.8344 | 5.5114 | 5.5639 | 6.6234 |
| (0.25, 0, 0) | 0.8773 | 1.1487 | 1.8334 | 5.4434 | 5.6173 | 6.5876 |
| (0.25, 0, −0.25) | 0.8552 | 1.1650 | 1.8333 | 5.4386 | 5.6135 | 6.6098 |
| (0.25, 0, 0.25) | 0.8620 | 1.1540 | 1.8325 | 5.4499 | 5.6190 | 6.5718 |
| (0.25, 0, 0.5) | 0.8406 | 1.1695 | 1.8324 | 5.4451 | 5.6149 | 6.5948 |
| (0.25, −0.125, −0.25) | 0.9012 | 1.1944 | 1.8019 | 5.4101 | 5.6801 | 6.7097 |
| (0.25, −0.125, 0.5) | 0.8853 | 1.2013 | 1.8009 | 5.4128 | 5.6840 | 6.6975 |
| (0.25, −0.125, 0) | 0.9141 | 1.1838 | 1.8028 | 5.4146 | 5.6846 | 6.6842 |
| (0.25, −0.125, 0.25) | 0.8978 | 1.1914 | 1.8017 | 5.4172 | 5.6887 | 6.6715 |
| (0.25, 0.5, 0.25) | 0.9429 | 1.3433 | 1.8059 | 5.7728 | 5.9202 | 6.4910 |
| (0.25, 0.5, 0) | 0.9420 | 1.3442 | 1.8054 | 5.7744 | 5.9179 | 6.4882 |
| (0.25, 0.5, 0.5) | 0.9440 | 1.3442 | 1.8051 | 5.7729 | 5.9163 | 6.4840 |
| (0.25, 0.5, −0.25) | 0.9430 | 1.3450 | 1.8045 | 5.7744 | 5.9140 | 6.4815 |
| (0.25, 0.25, 0) | 1.0166 | 1.2357 | 1.8000 | 5.5249 | 5.7086 | 6.7055 |
| (0.25, 0.25, −0.25) | 1.0045 | 1.2434 | 1.7999 | 5.5223 | 5.7052 | 6.7144 |
| (0.25, 0.25, 0.25) | 1.0145 | 1.2351 | 1.7995 | 5.5236 | 5.7134 | 6.6892 |
| (0.25, 0.25, 0.5) | 1.0024 | 1.2427 | 1.7995 | 5.5211 | 5.7100 | 6.6977 |
| (0.25, 0.375, 0.25) | 1.0157 | 1.3060 | 1.7902 | 5.6706 | 5.8504 | 6.6066 |
| (0.25, 0.375, 0) | 1.0146 | 1.3073 | 1.7901 | 5.6727 | 5.8474 | 6.6117 |
| (0.25, 0.375, 0.5) | 1.0136 | 1.3069 | 1.7900 | 5.6691 | 5.8470 | 6.6033 |
| (0.25, 0.375, −0.25) | 1.0125 | 1.3082 | 1.7898 | 5.6713 | 5.8441 | 6.6087 |
| (0.25, −0.375, 0.25) | 0.9568 | 1.3229 | 1.7845 | 5.6276 | 5.9095 | 6.6449 |
| (0.25, −0.375, 0) | 0.9585 | 1.3233 | 1.7842 | 5.6283 | 5.9069 | 6.6409 |
| (0.25, −0.375, 0.5) | 0.9594 | 1.3236 | 1.7828 | 5.6275 | 5.9038 | 6.6399 |
| (0.25, −0.375, −0.25) | 0.9611 | 1.3241 | 1.7824 | 5.6282 | 5.9012 | 6.6362 |
| (0.25, −0.25, 0) | 0.9736 | 1.2565 | 1.7718 | 5.4700 | 5.7878 | 6.7934 |
| (0.25, −0.25, 0.25) | 0.9640 | 1.2606 | 1.7712 | 5.4697 | 5.7924 | 6.7878 |
| (0.25, −0.25, −0.25) | 0.9727 | 1.2590 | 1.7701 | 5.4675 | 5.7824 | 6.8083 |
| (0.25, −0.25, 0.5) | 0.9631 | 1.2632 | 1.7696 | 5.4673 | 5.7870 | 6.8029 |
| (0.375, −0.25, 0.5) | 0.9957 | 1.3307 | 1.5487 | 5.5043 | 5.9504 | 6.7322 |
| (0.5, 0.25, 0.5) | 1.0202 | 1.3371 | 1.3679 | 5.5052 | 5.9713 | 6.7340 |
| (0.375, −0.25, 0.25) | 0.9955 | 1.3289 | 1.5499 | 5.5058 | 5.9481 | 6.7294 |
| (0.375, −0.25, −0.25) | 1.0017 | 1.3283 | 1.5507 | 5.5059 | 5.9447 | 6.7348 |
| (0.5, 0.25, −0.25) | 1.0189 | 1.3420 | 1.3630 | 5.5065 | 5.9690 | 6.7329 |
| (0.5, 0.25, 0.25) | 1.0254 | 1.3318 | 1.3716 | 5.5071 | 5.9684 | 6.7352 |
| (0.375, −0.25, 0) | 1.0014 | 1.3266 | 1.5518 | 5.5074 | 5.9424 | 6.7317 |
| (0.5, 0.25, 0) | 1.0242 | 1.3354 | 1.3681 | 5.5085 | 5.9662 | 6.7340 |
| (0.375, 0.25, 0.5) | 1.0166 | 1.3166 | 1.6009 | 5.5265 | 5.8757 | 6.6973 |
| (0.375, 0.25, −0.25) | 1.0180 | 1.3173 | 1.6010 | 5.5278 | 5.8727 | 6.7034 |
| (0.375, 0.25, 0.25) | 1.0235 | 1.3130 | 1.6007 | 5.5286 | 5.8726 | 6.6986 |
| (0.375, 0.25, 0) | 1.0249 | 1.3137 | 1.6008 | 5.5298 | 5.8697 | 6.7045 |
| (0.375, −0.125, 0.5) | 0.8631 | 1.2885 | 1.4989 | 5.5476 | 5.9064 | 6.7315 |
| (0.375, −0.125, −0.25) | 0.8707 | 1.2875 | 1.5004 | 5.5476 | 5.9010 | 6.7373 |
| (0.375, −0.125, 0) | 0.8756 | 1.2830 | 1.5007 | 5.5481 | 5.8987 | 6.7345 |
| (0.375, −0.125, 0.25) | 0.8682 | 1.2840 | 1.4993 | 5.5482 | 5.9041 | 6.7285 |
| (0.5, 0.375, 0.5) | 1.1811 | 1.3782 | 1.4270 | 5.6057 | 6.0433 | 6.4520 |
| (0.5, 0.375, −0.25) | 1.1779 | 1.3807 | 1.4257 | 5.6067 | 6.0414 | 6.4513 |
| (0.5, 0.375, 0.25) | 1.1836 | 1.3742 | 1.4298 | 5.6072 | 6.0421 | 6.4477 |
| (0.5, 0.375, 0) | 1.1804 | 1.3765 | 1.4286 | 5.6082 | 6.0403 | 6.4469 |
| (0.375, 0.375, 0) | 1.1360 | 1.3559 | 1.6136 | 5.6505 | 5.9730 | 6.4913 |
| (0.375, 0.5, 0) | 1.1396 | 1.3779 | 1.6136 | 5.9001 | 5.9726 | 6.1922 |
| (0.375, 0.375, 0.25) | 1.1371 | 1.3556 | 1.6133 | 5.6497 | 5.9755 | 6.4908 |
| (0.375, 0.5, 0.25) | 1.1410 | 1.3780 | 1.6131 | 5.9006 | 5.9737 | 6.1951 |
| (0.375, 0.375, −0.25) | 1.1326 | 1.3587 | 1.6130 | 5.6490 | 5.9737 | 6.4949 |
| (0.375, 0.375, 0.5) | 1.1337 | 1.3582 | 1.6127 | 5.6481 | 5.9761 | 6.4943 |
| (0.375, 0.5, −0.25) | 1.1402 | 1.3795 | 1.6124 | 5.8998 | 5.9714 | 6.1933 |
| (0.375, 0.5, 0.5) | 1.1415 | 1.3796 | 1.6119 | 5.9003 | 5.9725 | 6.1962 |
| (0.375, 0, 0) | 0.8211 | 1.2615 | 1.4829 | 5.6270 | 5.9142 | 6.5897 |
| (0.375, 0, −0.25) | 0.8127 | 1.2670 | 1.4833 | 5.6303 | 5.9134 | 6.5825 |
| (0.5, 0.125, 0.5) | 0.8584 | 1.1935 | 1.3254 | 5.6306 | 5.9176 | 6.7304 |
| (0.375, 0, 0.25) | 0.8147 | 1.2605 | 1.4825 | 5.6310 | 5.9155 | 6.5924 |
| (0.5, 0.125, −0.25) | 0.8576 | 1.1936 | 1.3242 | 5.6310 | 5.9164 | 6.7260 |
| (0.5, 0.125, 0.25) | 0.8655 | 1.1912 | 1.3259 | 5.6316 | 5.9153 | 6.7464 |
| (0.5, 0.125, 0) | 0.8647 | 1.1914 | 1.3247 | 5.6320 | 5.9141 | 6.7412 |
| (0.375, 0.125, 0) | 0.8836 | 1.2748 | 1.5433 | 5.6340 | 5.7639 | 6.6948 |
| (0.375, 0.125, −0.25) | 0.8749 | 1.2793 | 1.5439 | 5.6340 | 5.7656 | 6.6863 |
| (0.375, 0, 0.5) | 0.8062 | 1.2661 | 1.4830 | 5.6344 | 5.9148 | 6.5869 |
| (0.375, 0.125, 0.5) | 0.8706 | 1.2780 | 1.5440 | 5.6346 | 5.7683 | 6.6832 |
| (0.375, 0.125, 0.25) | 0.8795 | 1.2733 | 1.5433 | 5.6347 | 5.7663 | 6.6916 |
| (0.375, −0.375, 0) | 1.0984 | 1.3658 | 1.5902 | 5.6512 | 6.0349 | 6.4165 |
| (0.375, −0.375, 0.25) | 1.0966 | 1.3671 | 1.5889 | 5.6504 | 6.0386 | 6.4191 |
| (0.375, −0.375, −0.25) | 1.1012 | 1.3665 | 1.5887 | 5.6505 | 6.0365 | 6.4145 |
| (0.375, −0.375, 0.5) | 1.0993 | 1.3678 | 1.5874 | 5.6497 | 6.0402 | 6.4171 |
| (0.5, 0, 0) | 0.8193 | 1.0749 | 1.3116 | 5.7099 | 6.0550 | 6.4590 |
| (0.5, 0, 0.25) | 0.8185 | 1.0765 | 1.3118 | 5.7123 | 6.0556 | 6.4472 |
| (0.5, 0, 0.5) | 0.8175 | 1.0782 | 1.3122 | 5.7148 | 6.0562 | 6.4363 |

BoltzTraP2 returned 2.0635 eV for the valence band's top and 5.1683 eV for the conduction band's bottom. Their difference is a gap of 3.105 eV, against 3.075 eV in the run that relaxed the cell, which had rVV10 and other settings. A semilocal gap is too narrow, and a hybrid functional widens it by mixing in exact exchange. In separate runs in our DFT code, the dielectric-dependent hybrid of r²SCAN made this state's gap 1.869 eV wider than r²SCAN did, so for transport the two sides were moved that much further apart. That matters only for carriers that heat excites across it, and leaves the masses as they are.

A series can swing between its points, so 28 further k-points beside the edges were calculated and kept out of the fit:

| k | V1 calculated | V1 fitted | C1 calculated | C1 fitted |
| --- | --- | --- | --- | --- |
| (0.004, −0.009, −0.011) | 2.0630 | 2.0630 | 5.1815 | 5.1815 |
| (−0.02, −0.007, 0.028) | 2.0622 | 2.0623 | 5.1836 | 5.1836 |
| (−0.012, 0.024, −0.071) | 2.0599 | 2.0599 | 5.1837 | 5.1836 |
| (−0.051, 0.044, 0.057) | 2.0448 | 2.0444 | 5.1970 | 5.1968 |
| (0.004, −0.009, 0.239) | 2.0623 | 2.0624 | 5.1765 | 5.1765 |
| (−0.02, −0.007, 0.278) | 2.0615 | 2.0615 | 5.1763 | 5.1763 |
| (−0.012, 0.024, 0.179) | 2.0595 | 2.0596 | 5.1798 | 5.1798 |
| (−0.051, 0.044, 0.307) | 2.0439 | 2.0436 | 5.1876 | 5.1876 |
| (0.004, −0.009, 0.489) | 2.0617 | 2.0616 | 5.1687 | 5.1687 |
| (−0.02, −0.007, −0.472) | 2.0608 | 2.0609 | 5.1711 | 5.1711 |
| (−0.012, 0.024, 0.429) | 2.0587 | 2.0587 | 5.1713 | 5.1713 |
| (−0.051, 0.044, −0.443) | 2.0435 | 2.0432 | 5.1873 | 5.1873 |
| (0.004, 0.116, 0.239) | 2.0026 | 2.0026 | 5.2313 | 5.2313 |
| (−0.02, 0.119, 0.278) | 1.9984 | 1.9982 | 5.2281 | 5.2285 |
| (−0.012, 0.149, 0.179) | 1.9716 | 1.9715 | 5.2612 | 5.2614 |
| (−0.051, 0.169, 0.307) | 1.9471 | 1.9467 | 5.2794 | 5.2804 |
| (0.004, 0.116, 0.489) | 2.0027 | 2.0027 | 5.2279 | 5.2279 |
| (−0.02, 0.119, −0.472) | 1.9986 | 1.9984 | 5.2269 | 5.2273 |
| (−0.012, 0.149, 0.429) | 1.9717 | 1.9717 | 5.2572 | 5.2574 |
| (−0.051, 0.169, −0.443) | 1.9479 | 1.9476 | 5.2810 | 5.2816 |
| (0.129, −0.009, −0.011) | 2.0093 | 2.0094 | 5.2619 | 5.2617 |
| (0.105, −0.007, 0.028) | 2.0278 | 2.0274 | 5.2376 | 5.2375 |
| (0.113, 0.024, −0.071) | 2.0226 | 2.0225 | 5.2531 | 5.2535 |
| (0.074, 0.044, 0.057) | 2.0396 | 2.0395 | 5.2256 | 5.2257 |
| (0.129, −0.009, −0.261) | 2.0089 | 2.0090 | 5.2519 | 5.2516 |
| (0.105, −0.007, −0.222) | 2.0277 | 2.0272 | 5.2287 | 5.2284 |
| (0.113, 0.024, −0.321) | 2.0220 | 2.0217 | 5.2439 | 5.2448 |
| (0.074, 0.044, −0.193) | 2.0397 | 2.0397 | 5.2209 | 5.2211 |

Over all the bands, weighted by how near each level is to its edge, the root mean square miss is 0.2 meV. The series doesn't overshoot the calculated edges.

### Valleys and band edges

A valley is a minimum of a band's distance from the gap. Minima with a barrier of under 15 meV between them count as one valley, which is placed at a point of symmetry if it holds one, and its depth is that of its lowest point. These lie within 0.3 eV of their edge. Copies are those that symmetry makes, less any that are joined in that way, and more copies or bands hold more carriers at the same energy.

| Carriers | k | Depth (eV) | Copies | Bands |
| --- | --- | --- | --- | --- |
| holes | (0, 0, 0) | 0.000 | 1 | 1 |
| holes | (0, 0.5, 0.5) | 0.102 | 1 | 1 |
| electrons | (0, 0, 0.5) | 0.000 | 1 | 1 |
| electrons | (0, 0, 0.5) | 0.089 | 1 | 1 |

The highest valence band is 0.75 eV wide among the calculated points, and the lowest conduction band 0.73 eV.

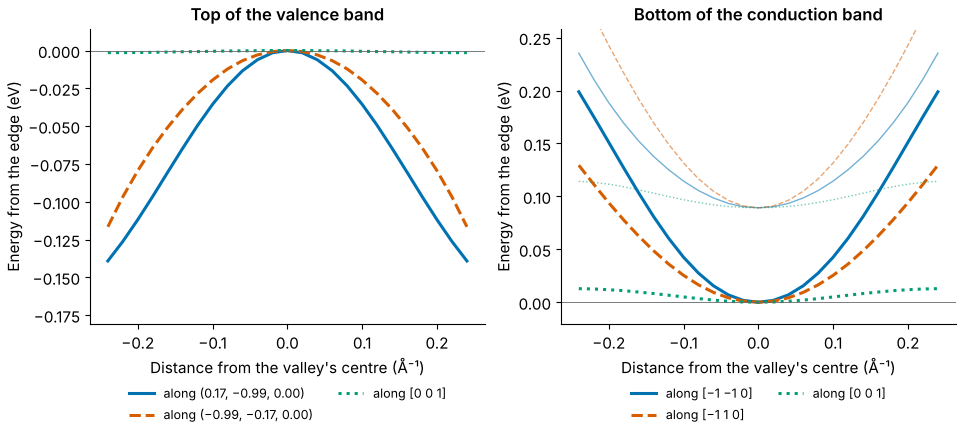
The interpolated bands of Mg5Sn4O2F14 (S58) near each edge, in r²SCAN, along the three principal axes of that side's conductivity. Thick lines are the band at the edge, and thin ones any of the next three that come into view. The two panels have their own scales.

The band at the holes' edge, in eV from that edge, through k = (0, 0, 0):

| Distance (Å⁻¹) | Along (0.17, −0.99, 0.00) | Along (−0.99, −0.17, 0.00) | Along [0 0 1] |
| --- | --- | --- | --- |
| −0.24 | −0.1392 | −0.1166 | −0.0014 |
| −0.22 | −0.1263 | −0.0968 | −0.0014 |
| −0.20 | −0.1119 | −0.0795 | −0.0013 |
| −0.18 | −0.0965 | −0.0642 | −0.0012 |
| −0.16 | −0.0805 | −0.0508 | −0.0010 |
| −0.14 | −0.0647 | −0.0388 | −0.0008 |
| −0.12 | −0.0495 | −0.0284 | −0.0007 |
| −0.10 | −0.0356 | −0.0195 | −0.0005 |
| −0.08 | −0.0234 | −0.0122 | −0.0003 |
| −0.06 | −0.0134 | −0.0067 | −0.0002 |
| −0.04 | −0.0061 | −0.0029 | −0.0001 |
| −0.02 | −0.0015 | −0.0007 | 0.0000 |
| 0.00 | 0.0000 | 0.0000 | 0.0000 |
| 0.02 | −0.0015 | −0.0007 | 0.0000 |
| 0.04 | −0.0061 | −0.0029 | −0.0001 |
| 0.06 | −0.0134 | −0.0067 | −0.0002 |
| 0.08 | −0.0234 | −0.0122 | −0.0003 |
| 0.10 | −0.0356 | −0.0195 | −0.0005 |
| 0.12 | −0.0495 | −0.0284 | −0.0007 |
| 0.14 | −0.0647 | −0.0388 | −0.0008 |
| 0.16 | −0.0805 | −0.0508 | −0.0010 |
| 0.18 | −0.0965 | −0.0642 | −0.0012 |
| 0.20 | −0.1119 | −0.0795 | −0.0013 |
| 0.22 | −0.1263 | −0.0968 | −0.0014 |
| 0.24 | −0.1392 | −0.1166 | −0.0014 |

Its rise is its mean move away from the gap at ±0.04 Å⁻¹, and a parabola has m/mₑ = 3.81 eV Å² × k² over that rise. These masses are the fitted series' at this one point, and the next section's average over all the warm carriers.

| Along | Rise (meV) | Mass (mₑ) |
| --- | --- | --- |
| (0.17, −0.99, 0.00) | 6.10 | 1.0 |
| (−0.99, −0.17, 0.00) | 2.90 | 2.1 |
| [0 0 1] | 0.10 | flat |

The band at the electrons' edge, in eV from that edge, through k = (0, 0, 0.5):

| Distance (Å⁻¹) | Along [−1 −1 0] | Along [−1 1 0] | Along [0 0 1] |
| --- | --- | --- | --- |
| −0.24 | 0.1988 | 0.1294 | 0.0128 |
| −0.22 | 0.1752 | 0.1114 | 0.0125 |
| −0.20 | 0.1511 | 0.0940 | 0.0118 |
| −0.18 | 0.1269 | 0.0777 | 0.0109 |
| −0.16 | 0.1033 | 0.0625 | 0.0096 |
| −0.14 | 0.0809 | 0.0486 | 0.0082 |
| −0.12 | 0.0605 | 0.0361 | 0.0066 |
| −0.10 | 0.0425 | 0.0254 | 0.0050 |
| −0.08 | 0.0275 | 0.0164 | 0.0034 |
| −0.06 | 0.0155 | 0.0093 | 0.0020 |
| −0.04 | 0.0069 | 0.0041 | 0.0009 |
| −0.02 | 0.0017 | 0.0010 | 0.0002 |
| 0.00 | 0.0000 | 0.0000 | 0.0000 |
| 0.02 | 0.0017 | 0.0010 | 0.0002 |
| 0.04 | 0.0069 | 0.0041 | 0.0009 |
| 0.06 | 0.0155 | 0.0093 | 0.0020 |
| 0.08 | 0.0275 | 0.0164 | 0.0034 |
| 0.10 | 0.0425 | 0.0254 | 0.0050 |
| 0.12 | 0.0605 | 0.0361 | 0.0066 |
| 0.14 | 0.0809 | 0.0486 | 0.0082 |
| 0.16 | 0.1033 | 0.0625 | 0.0096 |
| 0.18 | 0.1269 | 0.0777 | 0.0109 |
| 0.20 | 0.1511 | 0.0940 | 0.0118 |
| 0.22 | 0.1752 | 0.1114 | 0.0125 |
| 0.24 | 0.1988 | 0.1294 | 0.0128 |

Its rises and masses are found in the same way.

| Along | Rise (meV) | Mass (mₑ) |
| --- | --- | --- |
| [−1 −1 0] | 6.90 | 0.88 |
| [−1 1 0] | 4.10 | 1.5 |
| [0 0 1] | 0.90 | 6.8 |

### Effective masses

The mass that counts for conduction averages over every valley and band that the carriers occupy. With one time τ between collisions, σ = ne²τ/m, so the calculated σ/τ and n give the tensor 1/m without any knowledge of τ.

For holes at 300 K, BoltzTraP2 returned these densities and conductivities, with σ/τ in 10¹⁶ S/(m s):

| Fermi level into the band (eV) | Holes per cm³ | xx | xy | xz | yy | yz | zz |
| --- | --- | --- | --- | --- | --- | --- | --- |
| −0.240 | 1.21×10¹⁶ | 0.0171 | −0.0015 | 0.0000 | 0.0257 | 0.0000 | 0.0000 |
| −0.220 | 2.62×10¹⁶ | 0.0371 | −0.0032 | 0.0000 | 0.0558 | 0.0001 | 0.0000 |
| −0.200 | 5.68×10¹⁶ | 0.0805 | −0.0070 | 0.0000 | 0.1208 | 0.0001 | 0.0000 |
| −0.180 | 1.23×10¹⁷ | 0.1745 | −0.0151 | −0.0001 | 0.2618 | 0.0003 | 0.0001 |
| −0.160 | 2.67×10¹⁷ | 0.3780 | −0.0327 | −0.0002 | 0.5672 | 0.0007 | 0.0002 |
| −0.140 | 5.78×10¹⁷ | 0.8185 | −0.0708 | −0.0004 | 1.2280 | 0.0015 | 0.0004 |
| −0.120 | 1.25×10¹⁸ | 1.7700 | −0.1531 | −0.0010 | 2.6545 | 0.0033 | 0.0008 |
| −0.100 | 2.69×10¹⁸ | 3.8170 | −0.3301 | −0.0021 | 5.7195 | 0.0071 | 0.0016 |
| −0.080 | 5.78×10¹⁸ | 8.1836 | −0.7069 | −0.0045 | 12.2398 | 0.0152 | 0.0035 |
| −0.060 | 1.22×10¹⁹ | 17.3341 | −1.4939 | −0.0095 | 25.8251 | 0.0320 | 0.0073 |
| −0.040 | 2.53×10¹⁹ | 35.8480 | −3.0746 | −0.0199 | 52.9811 | 0.0655 | 0.0146 |
| −0.020 | 5.02×10¹⁹ | 70.9964 | −6.0309 | −0.0400 | 103.2840 | 0.1274 | 0.0272 |
| 0.000 | 9.32×10¹⁹ | 131.4400 | −10.9667 | −0.0755 | 185.7630 | 0.2285 | 0.0462 |

Between those rows, the 1.0×10¹⁷ holes per cm³ of a net doping of 10¹⁷ have this σ/τ, in the same unit:

```
    0.1417    -0.0123    -0.0001
   -0.0123     0.2126     0.0003
   -0.0001     0.0003     0.0001
```

Dividing by ne²/mₑ = 0.2818, also in that unit, gives 1/m in 1/mₑ:

```
    0.503    -0.044     0.000
   -0.044     0.755     0.001
    0.000     0.001     0.000
```

Its principal masses are 1.3 along (−0.17, 0.99, 0.00), 2.0 along (0.99, 0.17, 0.00) and over 30 along [0 0 1]. The conductivity mass of grains side by side is their harmonic mean, 2.39 mₑ. The Fermi level lies 0.185 eV from the edge, inside the gap, where one parabolic band of free electrons would hold 1.93×10¹⁶ per cm³. The density-of-states mass is therefore (1.00×10¹⁷/1.93×10¹⁶)^(2/3) = 3.00 mₑ.

With four different tenths of the k-points left out of the fit, though never the two at the edges, the conductivity mass is 2.387, 2.386, 2.390 and 2.386. Its largest change, 0.0049 mₑ, is taken as the error from the sampling.

For electrons at 300 K, BoltzTraP2 returned these densities and conductivities, with σ/τ in 10¹⁶ S/(m s):

| Fermi level into the band (eV) | Electrons per cm³ | xx | xy | xz | yy | yz | zz |
| --- | --- | --- | --- | --- | --- | --- | --- |
| −0.230 | 1.15×10¹⁶ | 0.0270 | 0.0065 | −0.0002 | 0.0254 | 0.0001 | 0.0005 |
| −0.210 | 2.50×10¹⁶ | 0.0585 | 0.0142 | −0.0004 | 0.0551 | 0.0003 | 0.0012 |
| −0.190 | 5.42×10¹⁶ | 0.1268 | 0.0308 | −0.0008 | 0.1195 | 0.0006 | 0.0026 |
| −0.170 | 1.18×10¹⁷ | 0.2748 | 0.0666 | −0.0018 | 0.2589 | 0.0014 | 0.0056 |
| −0.150 | 2.55×10¹⁷ | 0.5954 | 0.1443 | −0.0038 | 0.5608 | 0.0030 | 0.0121 |
| −0.130 | 5.51×10¹⁷ | 1.2887 | 0.3124 | −0.0083 | 1.2140 | 0.0065 | 0.0262 |
| −0.110 | 1.19×10¹⁸ | 2.7850 | 0.6750 | −0.0179 | 2.6232 | 0.0140 | 0.0564 |
| −0.090 | 2.57×10¹⁸ | 5.9976 | 1.4529 | −0.0384 | 5.6480 | 0.0299 | 0.1208 |
| −0.070 | 5.49×10¹⁸ | 12.8213 | 3.1029 | −0.0811 | 12.0688 | 0.0630 | 0.2552 |
| −0.050 | 1.16×10¹⁹ | 26.9977 | 6.5196 | −0.1665 | 25.3909 | 0.1287 | 0.5245 |
| −0.030 | 2.37×10¹⁹ | 55.2117 | 13.2730 | −0.3247 | 51.8331 | 0.2479 | 1.0235 |
| −0.010 | 4.64×10¹⁹ | 107.2970 | 25.5574 | −0.5809 | 100.3840 | 0.4318 | 1.8344 |
| +0.010 | 8.42×10¹⁹ | 193.3090 | 45.2219 | −0.9270 | 179.7490 | 0.6504 | 2.9397 |

Between those rows, the 1.0×10¹⁷ electrons per cm³ of a net doping of 10¹⁷ have this σ/τ, in the same unit:

```
    0.2339     0.0567    -0.0015
    0.0567     0.2203     0.0012
   -0.0015     0.0012     0.0048
```

Dividing by ne²/mₑ = 0.2818, also in that unit, gives 1/m in 1/mₑ:

```
    0.830     0.201    -0.005
    0.201     0.782     0.004
   -0.005     0.004     0.017
```

Its principal masses are 0.99 along [1 1 0], 1.7 along [−1 1 0] and over 30 along [0 0 1]. The conductivity mass of grains side by side is their harmonic mean, 1.84 mₑ. The Fermi level lies 0.174 eV from the edge, inside the gap, where one parabolic band of free electrons would hold 2.97×10¹⁶ per cm³. The density-of-states mass is therefore (1.00×10¹⁷/2.97×10¹⁶)^(2/3) = 2.24 mₑ.

With four different tenths of the k-points left out of the fit, though never the two at the edges, the conductivity mass is 1.837, 1.844, 1.840 and 1.844. Its largest change, 0.0052 mₑ, is taken as the error from the sampling. BoltzTraP2's four fits and sums, for both carriers, took 16 s on 4 CPUs (Intel Xeon @ 2.80GHz).

Hotter carriers reach further from the edge, where a band is no longer a parabola and other valleys begin:

| Carriers | T (K) | Lightest | Middle | Heaviest | Conductivity mass | Density-of-states mass |
| --- | --- | --- | --- | --- | --- | --- |
| holes | 300 | 1.31 | 2.02 | over 30 | 2.39 | 3.00 |
| holes | 600 | 1.96 | 2.26 | over 30 | 3.15 | 2.82 |
| holes | 900 | 2.04 | 3.43 | over 30 | 3.83 | 2.76 |
| electrons | 300 | 0.992 | 1.66 | over 30 | 1.84 | 2.24 |
| electrons | 600 | 1.18 | 1.75 | over 30 | 2.11 | 2.20 |
| electrons | 900 | 1.41 | 1.90 | over 30 | 2.41 | 2.25 |

### The undoped crystal

A band holds carriers as N = 2(m kT/2πħ²)^(3/2) levels at its edge would, with m the density-of-states mass above. Heat then excites nᵢ = √(N_c N_v) exp(−E_g/2kT) of each kind. The gap is 3.105 + 1.869 = 4.974 eV, with the correction from the dielectric-dependent hybrid of r²SCAN, and is kept at its value for atoms at rest. Hybrids differ in how much exact exchange they mix in, and so in the gap. In the calculation of this polymorph's optics, HSE06 widens it by 3.605 − 3.076 = 0.529 eV. That would multiply nᵢ at 300 K by exp((1.869 − 0.529) eV/2kT), which is about 1.8×10¹¹, and shows how uncertain nᵢ is.

| T (K) | N_c (per cm³) | N_v (per cm³) | E_g/2kT | nᵢ (per cm³) | Fermi level above the valence top (eV) |
| --- | --- | --- | --- | --- | --- |
| 300 | 8.44×10¹⁹ | 1.30×10²⁰ | 96.20 | 1.75×10⁻²² | 2.493 |
| 600 | 2.31×10²⁰ | 3.36×10²⁰ | 48.10 | 0.360 | 2.497 |
| 900 | 4.41×10²⁰ | 5.97×10²⁰ | 32.07 | 6.09×10⁶ | 2.499 |

### The Hall effect

With one kind of carrier alone, a Hall measurement gives n/r in place of the carriers' density n. With one time between collisions, the factor r is 1 for a single parabolic band, and departs from it where bands are warped or where light and heavy carriers conduct together. The sums were taken on a mesh of 99×99×45. For each carrier, S is the sum of v²(−∂f/∂E) along an axis, in 1/mₑ, and A is that of the slopes times the band's curvature in the plane of two axes, in 1/mₑ². For a field along axis 3, r₃ = A₁₂/(S₁S₂), and likewise for the others. None is given where the carriers would have to move along an axis with a mass over 3, since they would hop. A time that changes with energy would raise r. The fit and these sums took 6 s on 16 CPUs (AMD EPYC).

For holes, axes 1, 2 and 3 lie along (0.17, −0.99, 0.00), (−0.99, −0.17, 0.00) and [0 0 1].

| T (K) | Per cm³ | S₁ | S₂ | S₃ | A₂₃ | A₁₃ | A₁₂ | r₃ |
| --- | --- | --- | --- | --- | --- | --- | --- | --- |
| 300 | 10¹⁷ | 0.7619 | 0.4955 | 2.171×10⁻⁴ | 9.749×10⁻⁵ | 1.657×10⁻⁴ | 0.3817 | 1.01 |
| 300 | 10¹⁹ | 0.7571 | 0.4952 | 2.111×10⁻⁴ | 9.462×10⁻⁵ | 1.585×10⁻⁴ | 0.3792 | 1.01 |
| 300 | 10²⁰ | 0.7112 | 0.4920 | 1.727×10⁻⁴ | 7.640×10⁻⁵ | 1.073×10⁻⁴ | 0.3552 | 1.02 |
| 600 | 10¹⁷ | 0.4719 | 0.4808 | 1.486×10⁻⁴ | 6.709×10⁻⁵ | 4.408×10⁻⁵ | 0.2403 | 1.06 |
| 600 | 10¹⁹ | 0.4686 | 0.4806 | 1.478×10⁻⁴ | 6.675×10⁻⁵ | 4.271×10⁻⁵ | 0.2387 | 1.07 |
| 600 | 10²⁰ | 0.4392 | 0.4792 | 1.419×10⁻⁴ | 6.419×10⁻⁵ | 3.164×10⁻⁵ | 0.2244 | 1.07 |
| 900 | 10¹⁷ | 0.3070 | 0.4760 | 1.142×10⁻⁴ | 5.106×10⁻⁵ | 1.240×10⁻⁵ | 0.1583 | 1.10 |
| 900 | 10¹⁹ | 0.3051 | 0.4760 | 1.138×10⁻⁴ | 5.090×10⁻⁵ | 1.196×10⁻⁵ | 0.1574 | 1.11 |
| 900 | 10²⁰ | 0.2889 | 0.4754 | 1.106×10⁻⁴ | 4.947×10⁻⁵ | 8.279×10⁻⁶ | 0.1495 | 1.11 |

For electrons, axes 1, 2 and 3 lie along [−1 −1 0], [−1 1 0] and [0 0 1].

| T (K) | Per cm³ | S₁ | S₂ | S₃ | A₂₃ | A₁₃ | A₁₂ | r₃ |
| --- | --- | --- | --- | --- | --- | --- | --- | --- |
| 300 | 10¹⁷ | 1.009 | 0.6033 | 0.01681 | 0.01087 | 0.01830 | 0.6056 | 1.00 |
| 300 | 10¹⁹ | 1.005 | 0.6021 | 0.01612 | 0.01045 | 0.01749 | 0.6022 | 0.99 |
| 300 | 10²⁰ | 0.9727 | 0.5918 | 0.01181 | 0.008017 | 0.01232 | 0.5702 | 0.99 |
| 600 | 10¹⁷ | 0.8422 | 0.5724 | 0.009557 | 0.007302 | 0.009218 | 0.4728 | 0.98 |
| 600 | 10¹⁹ | 0.8396 | 0.5719 | 0.009446 | 0.007247 | 0.009079 | 0.4707 | 0.98 |
| 600 | 10²⁰ | 0.8164 | 0.5678 | 0.008609 | 0.006854 | 0.008018 | 0.4525 | 0.98 |
| 900 | 10¹⁷ | 0.7069 | 0.5309 | 0.006547 | 0.005316 | 0.005905 | 0.3600 | 0.96 |
| 900 | 10¹⁹ | 0.7053 | 0.5305 | 0.006506 | 0.005291 | 0.005857 | 0.3587 | 0.96 |
| 900 | 10²⁰ | 0.6907 | 0.5265 | 0.006156 | 0.005080 | 0.005456 | 0.3468 | 0.96 |

### Limits

A mass's error bar is its largest change when a tenth of the k-points is left out of the fit. That covers the sampling alone, and not the functional or the model. Along [0 0 1] the holes' mass is over 3, so their motion that way would be by hopping, and band transport's values along it aren't to be believed. Along [0 0 1] the electrons' mass is over 3, so their motion that way would be by hopping, and band transport's values along it aren't to be believed. Spin–orbit coupling is left out of S58, though heavy elements make up much of a band edge in the run that relaxed the cell, so that side's mass is uncertain. No Boltzmann mobility is given. It would need the static permittivity and the elastic constants of this cell from DFT. Whether the crystal can be doped is a question for its defects.

## Thermoelectric transport in Mg5Sn4O2F14 (S58)

The bands are VASP's, in r²SCAN, with a Hubbard U where the polymorph has one.

The values are those of state S58, which stands for the polymorph. The bands, and any rates of scattering, are those of the calculation of the carriers.

### From the bands alone

The Seebeck coefficient S is the mean entropy that a carrier takes with it, over its charge. It depends on how the time between collisions changes with energy, and not on its size, so with few carriers, all of one kind, the bands nearly settle it. Rigid bands are filled to each doping. Two simple models show how much it hangs on the scattering: one time for all carriers, and a rate in proportion to the density of states, as sound waves give. σ/τ is the conductivity for each second of that one time. A mean S is tr(σS)/tr σ, in which each direction counts by its conductivity, so off-diagonal terms can put it outside the three entries shown. The second model's rate can turn the sign of S, which is that model's doing and no prediction. Where heat excites about as many carriers as the doping gives, electrons and holes cancel in S, which then hangs on the gap and on the ratio of their times.

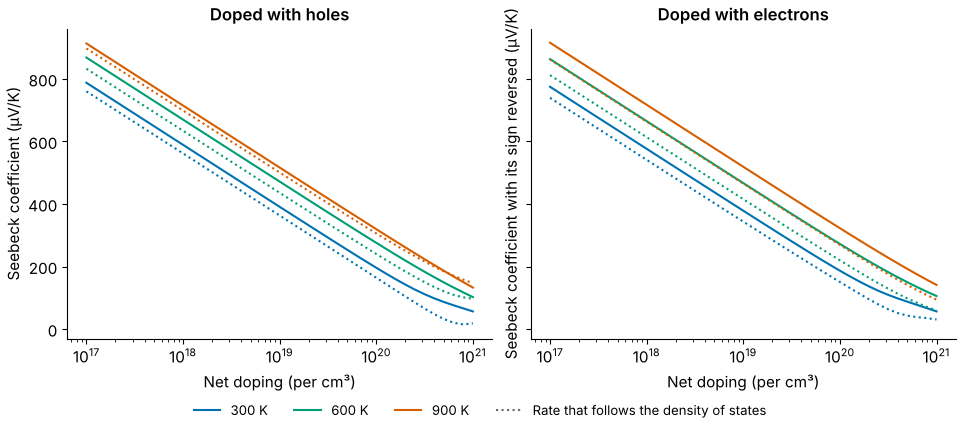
The Seebeck coefficient of Mg5Sn4O2F14 (S58) from its bands alone, for grains side by side. Solid lines give every carrier the same time between collisions, and dotted ones a rate of scattering in proportion to the density of states.

With holes, BoltzTraP2's sums give the following, with S in μV/K:

| T (K) | Net doping per cm³ | Fermi level into the band (eV) | S xx | S yy | S zz | Mean S | Mean S in the second model | σ/τ (S/(m s)) |
| --- | --- | --- | --- | --- | --- | --- | --- | --- |
| 300 | 10¹⁷ | −0.185 | +808 | +774 | +753 | +788 | +760 | 1.18×10¹⁵ |
| 300 | 3×10¹⁷ | −0.157 | +713 | +680 | +658 | +693 | +665 | 3.54×10¹⁵ |
| 300 | 10¹⁸ | −0.126 | +609 | +576 | +555 | +589 | +562 | 1.18×10¹⁶ |
| 300 | 3×10¹⁸ | −0.097 | +515 | +481 | +460 | +495 | +467 | 3.54×10¹⁶ |
| 300 | 10¹⁹ | −0.065 | +412 | +377 | +359 | +391 | +363 | 1.18×10¹⁷ |
| 300 | 3×10¹⁹ | −0.035 | +318 | +283 | +269 | +297 | +268 | 3.50×10¹⁷ |
| 300 | 10²⁰ | +0.003 | +219 | +180 | +187 | +196 | +164 | 1.13×10¹⁸ |
| 300 | 3×10²⁰ | +0.049 | +144 | +90 | +149 | +115 | +70 | 3.06×10¹⁸ |
| 300 | 10²¹ | +0.125 | +92 | −1 | +59 | +57 | +18 | 7.34×10¹⁸ |
| 600 | 10¹⁷ | −0.420 | +909 | +825 | +862 | +868 | +833 | 8.95×10¹⁴ |
| 600 | 3×10¹⁷ | −0.363 | +814 | +730 | +767 | +774 | +738 | 2.69×10¹⁵ |
| 600 | 10¹⁸ | −0.301 | +711 | +627 | +663 | +670 | +634 | 8.95×10¹⁵ |
| 600 | 3×10¹⁸ | −0.244 | +616 | +532 | +569 | +575 | +540 | 2.68×10¹⁶ |
| 600 | 10¹⁹ | −0.181 | +513 | +428 | +466 | +472 | +436 | 8.92×10¹⁶ |
| 600 | 3×10¹⁹ | −0.123 | +419 | +333 | +372 | +378 | +342 | 2.66×10¹⁷ |
| 600 | 10²⁰ | −0.057 | +317 | +229 | +272 | +276 | +240 | 8.63×10¹⁷ |
| 600 | 3×10²⁰ | +0.011 | +229 | +132 | +182 | +187 | +154 | 2.41×10¹⁸ |
| 600 | 10²¹ | +0.109 | +139 | +16 | +68 | +102 | +97 | 6.49×10¹⁸ |
| 900 | 10¹⁷ | −0.674 | +952 | +849 | +901 | +913 | +897 | 7.36×10¹⁴ |
| 900 | 3×10¹⁷ | −0.589 | +857 | +755 | +807 | +819 | +803 | 2.21×10¹⁵ |
| 900 | 10¹⁸ | −0.496 | +753 | +651 | +703 | +715 | +699 | 7.35×10¹⁵ |
| 900 | 3×10¹⁸ | −0.410 | +659 | +556 | +608 | +620 | +604 | 2.21×10¹⁶ |
| 900 | 10¹⁹ | −0.317 | +555 | +452 | +505 | +517 | +501 | 7.34×10¹⁶ |
| 900 | 3×10¹⁹ | −0.231 | +461 | +357 | +410 | +422 | +407 | 2.19×10¹⁷ |
| 900 | 10²⁰ | −0.134 | +358 | +253 | +307 | +320 | +306 | 7.18×10¹⁷ |
| 900 | 3×10²⁰ | −0.039 | +264 | +154 | +214 | +228 | +220 | 2.06×10¹⁸ |
| 900 | 10²¹ | +0.088 | +163 | +36 | +113 | +133 | +147 | 5.99×10¹⁸ |

With four different tenths of the k-points left out of the fit, the mean S at 300 K and 10¹⁹ holes per cm³ is +391.2, +391.0, +391.7 and +391.0.

With electrons, BoltzTraP2's sums give the following, with S in μV/K:

| T (K) | Net doping per cm³ | Fermi level into the band (eV) | S xx | S yy | S zz | Mean S | Mean S in the second model | σ/τ (S/(m s)) |
| --- | --- | --- | --- | --- | --- | --- | --- | --- |
| 300 | 10¹⁷ | −0.174 | −780 | −774 | −710 | −775 | −739 | 1.53×10¹⁵ |
| 300 | 3×10¹⁷ | −0.146 | −685 | −679 | −615 | −680 | −645 | 4.59×10¹⁵ |
| 300 | 10¹⁸ | −0.115 | −582 | −575 | −512 | −576 | −541 | 1.53×10¹⁶ |
| 300 | 3×10¹⁸ | −0.086 | −487 | −481 | −417 | −482 | −447 | 4.58×10¹⁶ |
| 300 | 10¹⁹ | −0.054 | −384 | −377 | −315 | −379 | −344 | 1.52×10¹⁷ |
| 300 | 3×10¹⁹ | −0.023 | −290 | −284 | −226 | −285 | −251 | 4.54×10¹⁷ |
| 300 | 10²⁰ | +0.016 | −192 | −185 | −143 | −187 | −151 | 1.48×10¹⁸ |
| 300 | 3×10²⁰ | +0.068 | −118 | −110 | −105 | −112 | −67 | 4.17×10¹⁸ |
| 300 | 10²¹ | +0.162 | −59 | −55 | −11 | −57 | −31 | 1.20×10¹⁹ |
| 600 | 10¹⁷ | −0.401 | −869 | −863 | −814 | −863 | −812 | 1.34×10¹⁵ |
| 600 | 3×10¹⁷ | −0.344 | −774 | −768 | −719 | −769 | −717 | 4.01×10¹⁵ |
| 600 | 10¹⁸ | −0.281 | −670 | −664 | −616 | −665 | −614 | 1.34×10¹⁶ |
| 600 | 3×10¹⁸ | −0.224 | −576 | −570 | −521 | −570 | −519 | 4.01×10¹⁶ |
| 600 | 10¹⁹ | −0.162 | −472 | −466 | −418 | −467 | −416 | 1.33×10¹⁷ |
| 600 | 3×10¹⁹ | −0.103 | −378 | −372 | −325 | −373 | −321 | 3.99×10¹⁷ |
| 600 | 10²⁰ | −0.035 | −277 | −272 | −227 | −272 | −220 | 1.31×10¹⁸ |
| 600 | 3×10²⁰ | +0.037 | −190 | −186 | −143 | −186 | −133 | 3.76×10¹⁸ |
| 600 | 10²¹ | +0.145 | −104 | −110 | −47 | −106 | −59 | 1.11×10¹⁹ |
| 900 | 10¹⁷ | −0.651 | −915 | −920 | −859 | −916 | −862 | 1.17×10¹⁵ |
| 900 | 3×10¹⁷ | −0.566 | −820 | −825 | −765 | −821 | −767 | 3.51×10¹⁵ |
| 900 | 10¹⁸ | −0.472 | −717 | −722 | −661 | −717 | −663 | 1.17×10¹⁶ |
| 900 | 3×10¹⁸ | −0.387 | −622 | −627 | −566 | −623 | −569 | 3.50×10¹⁶ |
| 900 | 10¹⁹ | −0.293 | −518 | −523 | −463 | −519 | −465 | 1.17×10¹⁷ |
| 900 | 3×10¹⁹ | −0.207 | −424 | −429 | −369 | −425 | −371 | 3.49×10¹⁷ |
| 900 | 10²⁰ | −0.109 | −322 | −327 | −266 | −323 | −269 | 1.15×10¹⁸ |
| 900 | 3×10²⁰ | −0.013 | −230 | −238 | −175 | −232 | −179 | 3.34×10¹⁸ |
| 900 | 10²¹ | +0.117 | −135 | −151 | −75 | −141 | −94 | 1.00×10¹⁹ |

With four different tenths of the k-points left out of the fit, the mean S at 300 K and 10¹⁹ electrons per cm³ is −378.3, −378.6, −378.4 and −378.6.

### Limits

The error bar on a Seebeck coefficient from the bands alone is its largest change when a tenth of the k-points is left out of the fit. That covers the sampling alone, and not the functional or the model. Along [0 0 1] the holes' mass is over 3, so their motion that way would be by hopping, and band transport's values along it aren't to be believed. Along [0 0 1] the electrons' mass is over 3, so their motion that way would be by hopping, and band transport's values along it aren't to be believed. Spin–orbit coupling is left out of S58, though heavy elements make up much of a band edge in the run that relaxed the cell, so that side's mass is uncertain. No power factor is given. It would need the static permittivity and the elastic constants of this cell from DFT. The bands are taken as rigid, and as they are at 0 K. Whether the crystal can be doped so far, or survives these temperatures, isn't decided here.
